# Simulated properties of BaMgZnCd2O5, polymorph F3

The nominal charges in BaMgZnCd2O5 are Ba +2, Mg +2, Zn +2, Cd +2 and O -2. A structure search gave the polymorphs and their orderings their names. “The learned potential” is the interatomic potential of that search. Our DFT code, like VASP, is a plane-wave DFT code. These logs supplement a report on the compound, whose other calculations supply the inputs that aren't derived here.

S1, an ordered state of polymorph F3, as relaxed in r²SCAN+rVV10 with no U, in fractional coordinates:
P1; a 5.744, b 5.749, c 26.275, α 86.1, β 86.1, γ 75.2
Ba 0.770 0.574 0.271
Ba 0.217 0.523 0.493
Ba 0.661 0.467 0.717
Ba 0.267 0.078 0.271
Ba 0.717 0.023 0.493
Ba 0.161 0.968 0.716
Mg 0.075 0.368 0.043
Mg 0.294 0.599 0.192
Mg 0.862 0.662 0.933
Mg 0.349 0.653 0.971
Mg 0.570 0.374 0.081
Mg 0.566 0.882 0.045
Zn 0.054 0.856 0.080
Zn 0.801 0.592 0.152
Zn 0.282 0.107 0.150
Zn 0.770 0.080 0.193
Zn 0.332 0.155 0.934
Zn 0.822 0.141 0.970
Cd 0.738 0.544 0.410
Cd 0.252 0.559 0.351
Cd 0.696 0.502 0.577
Cd 0.182 0.488 0.634
Cd 0.140 0.446 0.802
Cd 0.627 0.430 0.856
Cd 0.237 0.044 0.410
Cd 0.751 0.058 0.352
Cd 0.196 0.002 0.576
Cd 0.682 0.988 0.634
Cd 0.641 0.945 0.802
Cd 0.127 0.933 0.853
O 0.054 0.873 0.156
O 0.280 0.588 0.268
O 0.340 0.653 0.047
O 0.069 0.373 0.188
O 0.823 0.623 0.076
O 0.719 0.521 0.493
O 0.933 0.238 0.632
O 0.999 0.307 0.354
O 0.945 0.752 0.578
O 0.989 0.793 0.408
O 0.879 0.684 0.856
O 0.128 0.426 0.969
O 0.161 0.467 0.718
O 0.635 0.436 0.939
O 0.888 0.198 0.800
O 0.571 0.366 0.157
O 0.776 0.079 0.267
O 0.843 0.140 0.045
O 0.538 0.848 0.187
O 0.345 0.154 0.077
O 0.218 0.022 0.493
O 0.432 0.739 0.632
O 0.503 0.810 0.355
O 0.446 0.252 0.578
O 0.486 0.296 0.408
O 0.376 0.182 0.858
O 0.590 0.909 0.969
O 0.659 0.968 0.718
O 0.097 0.914 0.938
O 0.393 0.694 0.800
Ba has 8 O at 2.78–2.95 Å; Mg has 4 or 5 O at 1.95–2.28 Å; Zn has 4 O at 1.93–2.16 Å; Cd has 5 O at 2.18–2.30 Å.
By those neighbours, the Ba polyhedra share corners, edges and faces with one another and form sheets; the Mg polyhedra share corners and edges with one another and form sheets; the Zn polyhedra share corners with one another and form sheets; the Cd polyhedra share corners and edges with one another and form sheets. All the bonds between cations and anions together form a three-dimensional network.

F3-1, one ordering of polymorph F3, as relaxed in r²SCAN+rVV10 with no U, in fractional coordinates:
P1; a 5.744, b 5.749, c 26.275, α 86.1, β 86.1, γ 75.2
Ba 0.770 0.574 0.271
Ba 0.217 0.523 0.493
Ba 0.661 0.467 0.717
Ba 0.267 0.078 0.271
Ba 0.717 0.023 0.493
Ba 0.162 0.968 0.716
Mg 0.075 0.368 0.043
Mg 0.294 0.599 0.192
Mg 0.862 0.662 0.933
Mg 0.349 0.653 0.971
Mg 0.570 0.374 0.081
Mg 0.566 0.882 0.045
Zn 0.054 0.856 0.080
Zn 0.801 0.592 0.151
Zn 0.282 0.107 0.150
Zn 0.770 0.080 0.193
Zn 0.332 0.155 0.934
Zn 0.822 0.141 0.970
Cd 0.738 0.544 0.410
Cd 0.252 0.559 0.351
Cd 0.696 0.502 0.577
Cd 0.182 0.488 0.634
Cd 0.140 0.446 0.802
Cd 0.627 0.430 0.856
Cd 0.237 0.044 0.410
Cd 0.751 0.058 0.352
Cd 0.196 0.002 0.576
Cd 0.682 0.988 0.634
Cd 0.641 0.945 0.802
Cd 0.127 0.933 0.853
O 0.054 0.873 0.156
O 0.280 0.588 0.268
O 0.340 0.653 0.047
O 0.069 0.373 0.188
O 0.823 0.623 0.076
O 0.719 0.521 0.493
O 0.933 0.238 0.632
O 0.999 0.307 0.354
O 0.945 0.752 0.578
O 0.989 0.793 0.408
O 0.879 0.684 0.856
O 0.128 0.426 0.969
O 0.161 0.467 0.718
O 0.635 0.436 0.939
O 0.888 0.198 0.800
O 0.571 0.367 0.157
O 0.776 0.079 0.267
O 0.843 0.140 0.045
O 0.538 0.849 0.187
O 0.345 0.154 0.077
O 0.219 0.021 0.493
O 0.432 0.739 0.632
O 0.503 0.810 0.355
O 0.446 0.252 0.578
O 0.486 0.296 0.408
O 0.376 0.182 0.858
O 0.590 0.909 0.969
O 0.659 0.968 0.718
O 0.097 0.914 0.938
O 0.393 0.694 0.800
Ba has 8 O at 2.78–2.95 Å; Mg has 4 or 5 O at 1.95–2.28 Å; Zn has 4 O at 1.93–2.17 Å; Cd has 5 O at 2.18–2.30 Å.
By those neighbours, the Ba polyhedra share corners, edges and faces with one another and form sheets; the Mg polyhedra share corners and edges with one another and form sheets; the Zn polyhedra share corners with one another and form sheets; the Cd polyhedra share corners and edges with one another and form sheets. All the bonds between cations and anions together form a three-dimensional network.

A calculation below may use another cell or other axes, or relax the structure again.

## Charges and bonding of BaMgZnCd2O5 in polymorph F3

Values are for ordering S1 (P1) alone. It stands for 97% of this polymorph's weight at 300 K, which includes any orderings that have no DFT of their own or relax to nearly the same structure.

Bader's analysis divides space at the surfaces across which the electron density has no gradient, so that each nucleus has a basin. The basins were found in the density of all electrons, rebuilt from the projector-augmented waves, with the weights of Yu and Trinkle in critic2. The smooth valence density was then added up in them, since a grid can't resolve the cusps at the nuclei.

The cell has 60 atoms, and these vectors in Å, which fix the axes x, y and z and all fractional coordinates: a₁ = (5.7439, -0.0110, -0.0010); a₂ = (1.4837, 5.5548, 0.0006); a₃ = (1.7973, 1.3886, 26.1764). The density is that of r²SCAN+rVV10 in VASP at 600 eV, on a 3×3×1 mesh of k-points, and is tabulated on a grid of 96×96×450 points.

```
       N       E                     dE             d eps       ncg     rms          rms(c)
DAV:   1    -0.769051120720E+03   -0.76905E+03   -0.13900E+01  4624   0.204E+01    0.568E+00
DAV:   2    -0.768844282953E+03    0.20684E+00   -0.12034E+00  4472   0.154E+01    0.226E+00
DAV:   3    -0.768832063270E+03    0.12220E-01   -0.19511E-01  4976   0.398E+00    0.893E-01
DAV:   4    -0.768831907419E+03    0.15585E-03   -0.37072E-02  5360   0.211E+00    0.274E-01
DAV:   5    -0.768832154400E+03   -0.24698E-03   -0.76201E-03  4848   0.753E-01    0.148E-01
DAV:   6    -0.768832161612E+03   -0.72116E-05   -0.14632E-03  4936   0.348E-01    0.466E-02
DAV:   7    -0.768832166691E+03   -0.50791E-05   -0.24523E-04  3744   0.261E-01    0.247E-02
DAV:   8    -0.768832161428E+03    0.52629E-05   -0.75678E-05  2768   0.100E-01
   1 F= -.76883216E+03 E0= -.76883216E+03  d E =-.418543E-25
```

This is critic2's table, with the atoms in order of atomic number. Volumes are in bohr³, each of 0.14818 Å³. The last column has the valence electrons in each basin, and the columns cp, ncp and mult, which label the sites, aren't used. Nor are Pop and Lap, the sums of the whole density and its Laplacian, which the cusps spoil.

```
* Integrated atomic properties
# Integrable properties 1 to 4
# Id   cp   ncp   Name  Z   mult     Volume            Pop             Lap          electrons
  1    1    1      O    8   --   9.39879432E+01  9.42595643E+00  6.87977097E-01  7.36569295E+00
  2    2    2      O    8   --   1.06259436E+02  9.43510103E+00 -1.19828096E+01  7.43227357E+00
  3    3    3      O    8   --   1.09815934E+02  9.58716033E+00  2.61258403E-01  7.54507133E+00
  4    4    4      O    8   --   9.19384165E+01  9.37396753E+00 -4.90450372E-02  7.37771527E+00
  5    5    5      O    8   --   1.04381498E+02  9.56345271E+00  1.66343311E+00  7.49888848E+00
  6    6    6      O    8   --   9.97853442E+01  9.45109235E+00  5.57382624E+00  7.33119464E+00
  7    7    7      O    8   --   8.56483573E+01  9.24795046E+00  3.60379091E-01  7.26882070E+00
  8    8    8      O    8   --   8.48708171E+01  9.26175043E+00 -1.43235577E+00  7.26959944E+00
  9    9    9      O    8   --   8.63176352E+01  9.30093296E+00  2.37561886E-01  7.26854857E+00
  10   10   10     O    8   --   8.64231856E+01  9.27549681E+00  2.18898145E-01  7.27079577E+00
  11   11   11     O    8   --   9.56810523E+01  9.30991921E+00 -1.71480543E+00  7.31335008E+00
  12   12   12     O    8   --   1.08228974E+02  9.60882618E+00  2.11508402E-01  7.51406559E+00
  13   13   13     O    8   --   1.00273100E+02  9.33098817E+00  1.67994287E+00  7.32945631E+00
  14   14   14     O    8   --   1.00379561E+02  9.44828433E+00  4.62448710E-01  7.40722283E+00
  15   15   15     O    8   --   8.49218343E+01  9.29879274E+00  4.70903024E-02  7.26630904E+00
  16   16   16     O    8   --   1.00378162E+02  9.48160301E+00 -1.72343665E+00  7.44972137E+00
  17   17   17     O    8   --   9.96364637E+01  9.32856501E+00  2.13386441E+01  7.35250860E+00
  18   18   18     O    8   --   1.03455719E+02  9.47757337E+00 -9.66617684E-03  7.46357737E+00
  19   19   19     O    8   --   9.04933360E+01  9.37101441E+00 -9.15723120E-03  7.37298388E+00
  20   20   20     O    8   --   1.06621265E+02  9.60436105E+00 -7.47626647E-01  7.52209255E+00
  21   21   21     O    8   --   9.97751674E+01  9.42690901E+00  5.07207220E+00  7.33122887E+00
  22   22   22     O    8   --   8.56465313E+01  9.25026232E+00  3.39428132E-01  7.26870712E+00
  23   23   23     O    8   --   8.49811063E+01  9.25189448E+00 -1.64058179E-01  7.26799396E+00
  24   24   24     O    8   --   8.63085798E+01  9.31443896E+00  2.03755939E-01  7.26877964E+00
  25   25   25     O    8   --   8.64824082E+01  9.24559297E+00  2.85153766E-01  7.27054585E+00
  26   26   26     O    8   --   8.93924690E+01  9.24549303E+00  1.53160951E+00  7.23813900E+00
  27   27   27     O    8   --   1.05020491E+02  9.52959694E+00  3.29092146E-01  7.49083858E+00
  28   28   28     O    8   --   1.00291010E+02  9.36504385E+00  1.48963253E+00  7.32953907E+00
  29   29   29     O    8   --   9.78583995E+01  9.43997126E+00  5.66914198E-01  7.40029168E+00
  30   30   30     O    8   --   8.51781051E+01  9.26172510E+00 -5.37992450E-02  7.26547752E+00
  31   31   31     Mg   12  --   3.41522970E+01  1.02147721E+01 -2.94857910E-01  3.31825053E-01
  32   32   32     Mg   12  --   3.41574549E+01  1.01553174E+01  1.28590799E-01  3.29668320E-01
  33   33   33     Mg   12  --   3.43058270E+01  1.02191880E+01  1.87082076E-02  3.25372502E-01
  34   34   34     Mg   12  --   3.35314981E+01  1.02115793E+01 -2.57500120E-01  3.32486113E-01
  35   35   35     Mg   12  --   3.37901610E+01  1.02027663E+01  1.37234263E-01  3.30417186E-01
  36   36   36     Mg   12  --   3.38932356E+01  1.02238202E+01 -1.70846272E-01  3.31942930E-01
  37   37   37     Zn   30  --   7.09204049E+01  2.92740281E+01  1.38788271E+00  1.07533676E+01
  38   38   38     Zn   30  --   6.76061126E+01  3.09823522E+01 -2.09795939E-01  1.07652540E+01
  39   39   39     Zn   30  --   6.87152235E+01  2.78982838E+01 -2.20832678E-01  1.07632334E+01
  40   40   40     Zn   30  --   7.00596486E+01  2.80187988E+01 -1.07233185E-01  1.07522617E+01
  41   41   41     Zn   30  --   7.19168930E+01  2.88933398E+01 -1.10858337E+00  1.07458308E+01
  42   42   42     Zn   30  --   7.05802823E+01  2.77095031E+01 -2.33306119E-01  1.07545965E+01
  43   43   43     Cd   48  --   1.03215024E+02  4.56356106E+01 -3.97875082E+00  1.08381755E+01
  44   44   44     Cd   48  --   1.03475323E+02  4.67153910E+01  1.28880936E+00  1.08451462E+01
  45   45   45     Cd   48  --   1.03428175E+02  4.53298277E+01 -4.06169690E-01  1.08378333E+01
  46   46   46     Cd   48  --   1.03509924E+02  4.54936902E+01 -6.86301451E-02  1.08404250E+01
  47   47   47     Cd   48  --   1.03827634E+02  4.53919854E+01 -8.78870071E-02  1.08206194E+01
  48   48   48     Cd   48  --   1.05318797E+02  4.56237168E+01  2.01784887E-01  1.08090443E+01
  49   49   49     Cd   48  --   1.03218823E+02  4.55854191E+01 -4.50869207E-01  1.08377095E+01
  50   50   50     Cd   48  --   1.03238592E+02  4.52268993E+01  5.47105617E-01  1.08394599E+01
  51   51   51     Cd   48  --   1.03402255E+02  4.53729650E+01 -3.70380072E-01  1.08382290E+01
  52   52   52     Cd   48  --   1.03503397E+02  4.54796573E+01 -1.21962492E-01  1.08406750E+01
  53   53   53     Cd   48  --   1.03875801E+02  4.52191831E+01  6.97087187E-03  1.08196647E+01
  54   54   54     Cd   48  --   1.03916382E+02  4.59623137E+01 -4.46772642E-01  1.08186598E+01
  55   55   55     Ba   56  --   1.50322129E+02  1.21852999E+02 -5.37385198E+00  8.46441142E+00
  56   56   56     Ba   56  --   1.52962561E+02  5.40744740E+01 -5.00164728E+00  8.45424650E+00
  57   57   57     Ba   56  --   1.52014431E+02  5.25522121E+01 -1.95210971E+00  8.45417776E+00
  58   58   58     Ba   56  --   1.50330202E+02  5.26537503E+01 -3.95113504E-01  8.46361653E+00
  59   59   59     Ba   56  --   1.53169752E+02  5.48232673E+01 -5.90022249E+00  8.45430813E+00
  60   60   60     Ba   56  --   1.52246151E+02  5.27565730E+01 -1.23363082E+00  8.45591155E+00
------------------------------------------------------------------------------------------------
  Sum                            5.63903669E+03  1.45126740E+03 -1.37176936E-11  4.67999999E+02
```

critic2 took 8.7 s, reading the grids included, with 16 threads (AMD EPYC).

The basins hold 468.000 of the cell's 468 valence electrons, and fill 835.62 of its 835.62 Å³. An atom's charge is the valence count that the calculation gives it, less the electrons N in its basin. Its radius is that of a sphere of the basin's volume.

| Site | Atoms | Fractional position | Valence | N | Charge (e) | Volume (Å³) | Radius (Å) |
| --- | --- | --- | --- | --- | --- | --- | --- |
| Ba1 | 1 | 0.770 0.574 0.271 | 10 | 8.464 | +1.536 | 22.28 | 1.75 |
| Ba2 | 1 | 0.217 0.523 0.493 | 10 | 8.454 | +1.546 | 22.67 | 1.76 |
| Ba3 | 1 | 0.661 0.467 0.717 | 10 | 8.454 | +1.546 | 22.53 | 1.75 |
| Ba4 | 1 | 0.267 0.078 0.271 | 10 | 8.464 | +1.536 | 22.28 | 1.75 |
| Ba5 | 1 | 0.717 0.023 0.493 | 10 | 8.454 | +1.546 | 22.70 | 1.76 |
| Ba6 | 1 | 0.162 0.968 0.716 | 10 | 8.456 | +1.544 | 22.56 | 1.75 |
| Mg1 | 1 | 0.075 0.368 0.043 | 2 | 0.332 | +1.668 | 5.06 | 1.07 |
| Mg2 | 1 | 0.294 0.599 0.192 | 2 | 0.330 | +1.670 | 5.06 | 1.07 |
| Mg3 | 1 | 0.862 0.662 0.933 | 2 | 0.325 | +1.675 | 5.08 | 1.07 |
| Mg4 | 1 | 0.349 0.653 0.971 | 2 | 0.333 | +1.667 | 4.97 | 1.06 |
| Mg5 | 1 | 0.570 0.374 0.081 | 2 | 0.330 | +1.670 | 5.01 | 1.06 |
| Mg6 | 1 | 0.566 0.882 0.045 | 2 | 0.332 | +1.668 | 5.02 | 1.06 |
| Zn1 | 1 | 0.054 0.856 0.080 | 12 | 10.753 | +1.247 | 10.51 | 1.36 |
| Zn2 | 1 | 0.801 0.592 0.151 | 12 | 10.765 | +1.235 | 10.02 | 1.34 |
| Zn3 | 1 | 0.282 0.107 0.150 | 12 | 10.763 | +1.237 | 10.18 | 1.34 |
| Zn4 | 1 | 0.770 0.080 0.193 | 12 | 10.752 | +1.248 | 10.38 | 1.35 |
| Zn5 | 1 | 0.332 0.155 0.934 | 12 | 10.746 | +1.254 | 10.66 | 1.37 |
| Zn6 | 1 | 0.822 0.141 0.970 | 12 | 10.755 | +1.245 | 10.46 | 1.36 |
| Cd1 | 1 | 0.738 0.544 0.410 | 12 | 10.838 | +1.162 | 15.29 | 1.54 |
| Cd2 | 1 | 0.252 0.559 0.351 | 12 | 10.845 | +1.155 | 15.33 | 1.54 |
| Cd3 | 1 | 0.696 0.502 0.577 | 12 | 10.838 | +1.162 | 15.33 | 1.54 |
| Cd4 | 1 | 0.182 0.488 0.634 | 12 | 10.840 | +1.160 | 15.34 | 1.54 |
| Cd5 | 1 | 0.140 0.446 0.802 | 12 | 10.821 | +1.179 | 15.39 | 1.54 |
| Cd6 | 1 | 0.627 0.430 0.856 | 12 | 10.809 | +1.191 | 15.61 | 1.55 |
| Cd7 | 1 | 0.237 0.044 0.410 | 12 | 10.838 | +1.162 | 15.30 | 1.54 |
| Cd8 | 1 | 0.751 0.058 0.352 | 12 | 10.839 | +1.161 | 15.30 | 1.54 |
| Cd9 | 1 | 0.196 0.002 0.576 | 12 | 10.838 | +1.162 | 15.32 | 1.54 |
| Cd10 | 1 | 0.682 0.988 0.634 | 12 | 10.841 | +1.159 | 15.34 | 1.54 |
| Cd11 | 1 | 0.641 0.945 0.802 | 12 | 10.820 | +1.180 | 15.39 | 1.54 |
| Cd12 | 1 | 0.127 0.933 0.853 | 12 | 10.819 | +1.181 | 15.40 | 1.54 |
| O1 | 1 | 0.054 0.873 0.156 | 6 | 7.366 | -1.366 | 13.93 | 1.49 |
| O2 | 1 | 0.280 0.588 0.268 | 6 | 7.432 | -1.432 | 15.75 | 1.55 |
| O3 | 1 | 0.340 0.653 0.047 | 6 | 7.545 | -1.545 | 16.27 | 1.57 |
| O4 | 1 | 0.069 0.373 0.188 | 6 | 7.378 | -1.378 | 13.62 | 1.48 |
| O5 | 1 | 0.823 0.623 0.076 | 6 | 7.499 | -1.499 | 15.47 | 1.55 |
| O6 | 1 | 0.719 0.521 0.493 | 6 | 7.331 | -1.331 | 14.79 | 1.52 |
| O7 | 1 | 0.933 0.238 0.632 | 6 | 7.269 | -1.269 | 12.69 | 1.45 |
| O8 | 1 | 0.999 0.307 0.354 | 6 | 7.270 | -1.270 | 12.58 | 1.44 |
| O9 | 1 | 0.945 0.752 0.578 | 6 | 7.269 | -1.269 | 12.79 | 1.45 |
| O10 | 1 | 0.989 0.793 0.408 | 6 | 7.271 | -1.271 | 12.81 | 1.45 |
| O11 | 1 | 0.879 0.684 0.856 | 6 | 7.313 | -1.313 | 14.18 | 1.50 |
| O12 | 1 | 0.128 0.426 0.969 | 6 | 7.514 | -1.514 | 16.04 | 1.56 |
| O13 | 1 | 0.161 0.467 0.718 | 6 | 7.330 | -1.330 | 14.86 | 1.53 |
| O14 | 1 | 0.635 0.436 0.939 | 6 | 7.407 | -1.407 | 14.87 | 1.53 |
| O15 | 1 | 0.888 0.198 0.800 | 6 | 7.266 | -1.266 | 12.58 | 1.44 |
| O16 | 1 | 0.571 0.366 0.157 | 6 | 7.450 | -1.450 | 14.87 | 1.53 |
| O17 | 1 | 0.776 0.079 0.267 | 6 | 7.353 | -1.353 | 14.76 | 1.52 |
| O18 | 1 | 0.844 0.140 0.045 | 6 | 7.464 | -1.464 | 15.33 | 1.54 |
| O19 | 1 | 0.538 0.848 0.187 | 6 | 7.373 | -1.373 | 13.41 | 1.47 |
| O20 | 1 | 0.345 0.154 0.077 | 6 | 7.522 | -1.522 | 15.80 | 1.56 |
| O21 | 1 | 0.218 0.022 0.493 | 6 | 7.331 | -1.331 | 14.79 | 1.52 |
| O22 | 1 | 0.432 0.739 0.632 | 6 | 7.269 | -1.269 | 12.69 | 1.45 |
| O23 | 1 | 0.503 0.810 0.355 | 6 | 7.268 | -1.268 | 12.59 | 1.44 |
| O24 | 1 | 0.446 0.252 0.578 | 6 | 7.269 | -1.269 | 12.79 | 1.45 |
| O25 | 1 | 0.486 0.296 0.408 | 6 | 7.271 | -1.271 | 12.82 | 1.45 |
| O26 | 1 | 0.376 0.182 0.858 | 6 | 7.238 | -1.238 | 13.25 | 1.47 |
| O27 | 1 | 0.590 0.909 0.969 | 6 | 7.491 | -1.491 | 15.56 | 1.55 |
| O28 | 1 | 0.659 0.968 0.718 | 6 | 7.330 | -1.330 | 14.86 | 1.53 |
| O29 | 1 | 0.097 0.914 0.938 | 6 | 7.400 | -1.400 | 14.50 | 1.51 |
| O30 | 1 | 0.393 0.694 0.800 | 6 | 7.266 | -1.266 | 12.62 | 1.44 |

For an error bar the charges were found again in r²SCAN with lighter settings: 500 eV, a 2×2×1 mesh, a grid of 80×80×384 points and no rVV10.

```
* Integrated atomic properties
# Integrable properties 1 to 4
# Id   cp   ncp   Name  Z   mult     Volume            Pop             Lap          electrons
  1    1    1      O    8   --   9.39941337E+01  9.39164824E+00 -2.01580308E-01  7.36626559E+00
  2    2    2      O    8   --   1.06222053E+02  9.46297152E+00  1.36175979E+00  7.43548781E+00
  3    3    3      O    8   --   1.09722636E+02  9.60020138E+00 -1.44134657E-01  7.54476234E+00
  4    4    4      O    8   --   9.18534489E+01  9.35697476E+00 -7.50594504E-02  7.37812273E+00
  5    5    5      O    8   --   1.04420786E+02  9.57696776E+00  4.02652746E-01  7.49944777E+00
  6    6    6      O    8   --   9.97188041E+01  9.28740084E+00 -1.24145994E+00  7.33501800E+00
  7    7    7      O    8   --   8.56631499E+01  9.26930555E+00  5.07476759E-01  7.27112979E+00
  8    8    8      O    8   --   8.48852249E+01  9.27530503E+00  2.59221846E-01  7.27163257E+00
  9    9    9      O    8   --   8.63299406E+01  9.28324939E+00  1.15495112E+00  7.27065347E+00
  10   10   10     O    8   --   8.64379653E+01  9.23481359E+00  4.54567842E-01  7.27320393E+00
  11   11   11     O    8   --   9.56668542E+01  9.32209886E+00  5.30657965E-01  7.31529064E+00
  12   12   12     O    8   --   1.08162945E+02  9.66372025E+00  9.41492789E-02  7.51409152E+00
  13   13   13     O    8   --   1.00226979E+02  9.30009152E+00 -1.26962803E+00  7.33240758E+00
  14   14   14     O    8   --   1.00279895E+02  9.43195202E+00 -1.46298959E-01  7.40717022E+00
  15   15   15     O    8   --   8.49365175E+01  9.41619105E+00  1.34123048E+00  7.26864423E+00
  16   16   16     O    8   --   1.00343462E+02  9.45491251E+00 -4.21631454E-01  7.45021001E+00
  17   17   17     O    8   --   9.96213583E+01  9.33755580E+00 -1.58635251E-01  7.35505894E+00
  18   18   18     O    8   --   1.03390523E+02  9.44955186E+00 -3.59416580E-01  7.46316522E+00
  19   19   19     O    8   --   9.04354731E+01  9.45317986E+00  2.21948105E-01  7.37432934E+00
  20   20   20     O    8   --   1.06686923E+02  9.53027212E+00  7.67346450E-02  7.52262444E+00
  21   21   21     O    8   --   9.97112682E+01  9.29371214E+00 -1.18836343E+00  7.33513759E+00
  22   22   22     O    8   --   8.56569887E+01  9.25511959E+00  5.60869160E-01  7.27099268E+00
  23   23   23     O    8   --   8.49885368E+01  9.31500159E+00  1.70943861E+00  7.27002222E+00
  24   24   24     O    8   --   8.63222618E+01  9.29655248E+00  1.14416648E+00  7.27094665E+00
  25   25   25     O    8   --   8.64948620E+01  9.24700438E+00  7.03180896E-01  7.27290093E+00
  26   26   26     O    8   --   8.94209446E+01  9.21075700E+00  1.13933521E+00  7.24041862E+00
  27   27   27     O    8   --   1.04962629E+02  9.58554863E+00  8.35022029E-01  7.49133382E+00
  28   28   28     O    8   --   1.00251640E+02  9.28411806E+00 -1.48017474E+00  7.33258948E+00
  29   29   29     O    8   --   9.78552811E+01  9.50334358E+00  1.38853473E+00  7.40175904E+00
  30   30   30     O    8   --   8.51870585E+01  9.21603300E+00  1.48828411E+00  7.26785416E+00
  31   31   31     Mg   12  --   3.42472047E+01  1.01200050E+01 -1.07489697E-01  3.32375020E-01
  32   32   32     Mg   12  --   3.42650604E+01  1.01590413E+01  2.59050222E-01  3.30363841E-01
  33   33   33     Mg   12  --   3.44095755E+01  1.03747797E+01  2.67529157E-01  3.26045892E-01
  34   34   34     Mg   12  --   3.36404172E+01  1.06635838E+01 -1.81445396E-01  3.33202087E-01
  35   35   35     Mg   12  --   3.38992777E+01  1.02632555E+01 -4.44877543E-02  3.31130777E-01
  36   36   36     Mg   12  --   3.39745358E+01  1.01291359E+01  2.05490715E-01  3.32507481E-01
  37   37   37     Zn   30  --   7.08574679E+01  2.75553663E+01 -3.84622273E-01  1.07519970E+01
  38   38   38     Zn   30  --   6.76045205E+01  2.81397544E+01  1.22235143E+00  1.07637345E+01
  39   39   39     Zn   30  --   6.86639322E+01  2.72208450E+01  1.13136261E-01  1.07612223E+01
  40   40   40     Zn   30  --   7.00037096E+01  2.76204719E+01 -3.54922116E-01  1.07516377E+01
  41   41   41     Zn   30  --   7.18908960E+01  2.73428144E+01 -4.82912445E-01  1.07444798E+01
  42   42   42     Zn   30  --   7.05641669E+01  2.75963150E+01 -5.97309950E-02  1.07536306E+01
  43   43   43     Cd   48  --   1.03291704E+02  4.51198587E+01 -2.56504729E-01  1.08369017E+01
  44   44   44     Cd   48  --   1.03522270E+02  4.81155605E+01 -2.55746539E+00  1.08440372E+01
  45   45   45     Cd   48  --   1.03494387E+02  4.51162496E+01 -1.46088187E+00  1.08362138E+01
  46   46   46     Cd   48  --   1.03581068E+02  4.51134316E+01 -5.82380803E-01  1.08394934E+01
  47   47   47     Cd   48  --   1.03819425E+02  4.62444390E+01 -1.74182911E+00  1.08190842E+01
  48   48   48     Cd   48  --   1.05405010E+02  4.50368383E+01 -6.82546987E-01  1.08069990E+01
  49   49   49     Cd   48  --   1.03296329E+02  4.51748635E+01 -3.42415872E-01  1.08364035E+01
  50   50   50     Cd   48  --   1.03289372E+02  4.56255740E+01 -1.10333815E+00  1.08383642E+01
  51   51   51     Cd   48  --   1.03466204E+02  4.51305562E+01 -1.60872143E+00  1.08365519E+01
  52   52   52     Cd   48  --   1.03568448E+02  4.50949285E+01 -5.48909918E-01  1.08396341E+01
  53   53   53     Cd   48  --   1.03863421E+02  4.52532939E+01 -8.84233175E-01  1.08181500E+01
  54   54   54     Cd   48  --   1.03957944E+02  4.53899832E+01 -2.38720142E+00  1.08160680E+01
  55   55   55     Ba   56  --   1.50268627E+02  5.32870956E+01  2.45089615E-02  8.45981944E+00
  56   56   56     Ba   56  --   1.52870302E+02  5.29414863E+01  1.65892330E+00  8.44903845E+00
  57   57   57     Ba   56  --   1.51940613E+02  5.32019476E+01  1.13310939E+00  8.44929041E+00
  58   58   58     Ba   56  --   1.50278121E+02  5.30275712E+01 -4.33055907E-01  8.45896833E+00
  59   59   59     Ba   56  --   1.53086093E+02  5.28365499E+01  1.64726531E+00  8.44910621E+00
  60   60   60     Ba   56  --   1.52166045E+02  5.35385655E+01  9.85931681E-01  8.45088615E+00
------------------------------------------------------------------------------------------------
  Sum                            5.63903669E+03  1.37373972E+03  2.65742983E-12  4.68000008E+02
```

critic2 took 12.5 s, reading the grids included, with 16 threads (AMD EPYC).

Then they were found with those settings in the hybrid HSE06.

```
       N       E                     dE             d eps       ncg     rms          rms(c)
DAV:   1    -0.367542277575E+03   -0.36754E+03   -0.79279E+00  3232   0.388E+01    0.322E+00
DAV:   2    -0.367719498830E+03   -0.17722E+00   -0.14324E+00  3072   0.503E+00    0.290E+00
DAV:   3    -0.367721392983E+03   -0.18942E-02   -0.96009E-02  3272   0.225E+00    0.207E+00
DAV:   4    -0.367720160910E+03    0.12321E-02   -0.23615E-02  2656   0.131E+00    0.157E+00
DAV:   5    -0.367719655646E+03    0.50526E-03   -0.36690E-03  1584   0.509E-01    0.116E+00
DAV:   6    -0.367719255644E+03    0.40000E-03   -0.21772E-03  1288   0.274E-01    0.865E-01
DAV:   7    -0.367719005415E+03    0.25023E-03   -0.90509E-04  1112   0.194E-01    0.645E-01
DAV:   8    -0.367718911893E+03    0.93522E-04   -0.78938E-04  1112   0.210E-01    0.483E-01
DAV:   9    -0.367718902308E+03    0.95852E-05   -0.73680E-04  1112   0.169E-01    0.361E-01
DAV:  10    -0.367718934847E+03   -0.32539E-04   -0.60302E-04  1112   0.193E-01    0.271E-01
DAV:  11    -0.367718974760E+03   -0.39913E-04   -0.48599E-04  1088   0.152E-01    0.204E-01
DAV:  12    -0.367719020203E+03   -0.45443E-04   -0.43539E-04  1088   0.150E-01    0.155E-01
DAV:  13    -0.367719053132E+03   -0.32929E-04   -0.27616E-04  1088   0.142E-01    0.117E-01
DAV:  14    -0.367719085188E+03   -0.32056E-04   -0.27551E-04  1088   0.105E-01
   1 F= -.36771909E+03 E0= -.36771909E+03  d E =-.169136E-28
```

```
* Integrated atomic properties
# Integrable properties 1 to 4
# Id   cp   ncp   Name  Z   mult     Volume            Pop             Lap          electrons
  1    1    1      O    8   --   9.46433566E+01  9.40346202E+00 -1.62838230E-01  7.37766821E+00
  2    2    2      O    8   --   1.06783040E+02  9.47699547E+00  1.29905184E+00  7.44930586E+00
  3    3    3      O    8   --   1.09870084E+02  9.60024236E+00 -1.45971822E-01  7.54479041E+00
  4    4    4      O    8   --   9.25329002E+01  9.37248587E+00 -6.82879765E-03  7.39320550E+00
  5    5    5      O    8   --   1.04659167E+02  9.57841371E+00  4.16250648E-01  7.50081612E+00
  6    6    6      O    8   --   1.00499622E+02  9.30545058E+00 -1.45324046E+00  7.35305811E+00
  7    7    7      O    8   --   8.64161071E+01  9.28845198E+00  5.04529141E-01  7.29009161E+00
  8    8    8      O    8   --   8.56375051E+01  9.29465448E+00  2.99820732E-01  7.29069679E+00
  9    9    9      O    8   --   8.70942182E+01  9.30262326E+00  1.13608105E+00  7.28990542E+00
  10   10   10     O    8   --   8.71914249E+01  9.25376758E+00  4.34586257E-01  7.29193113E+00
  11   11   11     O    8   --   9.62974998E+01  9.33456020E+00  5.20601500E-01  7.32791336E+00
  12   12   12     O    8   --   1.08452880E+02  9.66630388E+00  1.00580908E-01  7.51721678E+00
  13   13   13     O    8   --   1.01030546E+02  9.31909672E+00 -1.61347680E+00  7.35136522E+00
  14   14   14     O    8   --   1.00846159E+02  9.43973970E+00 -1.02223466E-01  7.41533104E+00
  15   15   15     O    8   --   8.56793688E+01  9.43470037E+00  1.36552779E+00  7.28718578E+00
  16   16   16     O    8   --   1.00750791E+02  9.46196836E+00 -3.80025353E-01  7.45695623E+00
  17   17   17     O    8   --   1.00379929E+02  9.35521018E+00 -4.52471371E-01  7.37239033E+00
  18   18   18     O    8   --   1.03776557E+02  9.45398228E+00 -3.61982093E-01  7.46755763E+00
  19   19   19     O    8   --   9.11180294E+01  9.46866106E+00  2.25834078E-01  7.38939218E+00
  20   20   20     O    8   --   1.06921111E+02  9.53112569E+00  1.12268391E-01  7.52338129E+00
  21   21   21     O    8   --   1.00491334E+02  9.31174181E+00 -1.44030719E+00  7.35316485E+00
  22   22   22     O    8   --   8.64090092E+01  9.27426489E+00  5.54262515E-01  7.28994385E+00
  23   23   23     O    8   --   8.57298808E+01  9.33400161E+00  1.69952066E+00  7.28876959E+00
  24   24   24     O    8   --   8.70849310E+01  9.31584202E+00  1.12855021E+00  7.29012246E+00
  25   25   25     O    8   --   8.72513612E+01  9.26603727E+00  6.72476507E-01  7.29171123E+00
  26   26   26     O    8   --   9.03073708E+01  9.22806051E+00  1.03674773E+00  7.25780084E+00
  27   27   27     O    8   --   1.05271424E+02  9.58883934E+00  7.96035287E-01  7.49507327E+00
  28   28   28     O    8   --   1.01055069E+02  9.30315559E+00 -1.84040293E+00  7.35156907E+00
  29   29   29     O    8   --   9.84366748E+01  9.51102034E+00  1.36880017E+00  7.40977348E+00
  30   30   30     O    8   --   8.59449916E+01  9.23486554E+00  1.49717945E+00  7.28660935E+00
  31   31   31     Mg   12  --   3.43762614E+01  1.01269260E+01 -9.36386881E-02  3.38701769E-01
  32   32   32     Mg   12  --   3.43556592E+01  1.01659288E+01  2.71222240E-01  3.36599200E-01
  33   33   33     Mg   12  --   3.45098477E+01  1.03813343E+01  2.67817540E-01  3.32177046E-01
  34   34   34     Mg   12  --   3.37471252E+01  1.06704397E+01 -1.18625467E-01  3.39579435E-01
  35   35   35     Mg   12  --   3.40098508E+01  1.02701602E+01 -5.31245666E-02  3.37392198E-01
  36   36   36     Mg   12  --   3.40966487E+01  1.01360035E+01  1.99302584E-01  3.38776661E-01
  37   37   37     Zn   30  --   6.99063874E+01  2.75386188E+01 -3.96852969E-01  1.07349942E+01
  38   38   38     Zn   30  --   6.67750888E+01  2.81236854E+01  1.10630073E+00  1.07473808E+01
  39   39   39     Zn   30  --   6.78030357E+01  2.72048083E+01  4.85788404E-02  1.07449048E+01
  40   40   40     Zn   30  --   6.90497265E+01  2.76041607E+01 -4.34904770E-01  1.07350483E+01
  41   41   41     Zn   30  --   7.08734745E+01  2.73249728E+01 -5.38911306E-01  1.07267996E+01
  42   42   42     Zn   30  --   6.96159382E+01  2.75799804E+01 -8.66221779E-02  1.07373697E+01
  43   43   43     Cd   48  --   1.02402206E+02  4.51007249E+01 -2.39809125E-01  1.08179853E+01
  44   44   44     Cd   48  --   1.02641784E+02  4.80961399E+01 -2.56473399E+00  1.08246096E+01
  45   45   45     Cd   48  --   1.02598687E+02  4.50968673E+01 -1.48331934E+00  1.08171046E+01
  46   46   46     Cd   48  --   1.02685102E+02  4.50938848E+01 -5.53489938E-01  1.08202273E+01
  47   47   47     Cd   48  --   1.02897372E+02  4.62246054E+01 -1.75068601E+00  1.07996989E+01
  48   48   48     Cd   48  --   1.04545027E+02  4.50175368E+01 -7.08768678E-01  1.07882078E+01
  49   49   49     Cd   48  --   1.02405379E+02  4.51557156E+01 -3.22777282E-01  1.08174660E+01
  50   50   50     Cd   48  --   1.02366771E+02  4.56050404E+01 -1.09683559E+00  1.08179341E+01
  51   51   51     Cd   48  --   1.02572752E+02  4.51112185E+01 -1.63199902E+00  1.08174867E+01
  52   52   52     Cd   48  --   1.02673080E+02  4.50753988E+01 -5.24722348E-01  1.08203861E+01
  53   53   53     Cd   48  --   1.02938135E+02  4.52333394E+01 -8.99317162E-01  1.07986652E+01
  54   54   54     Cd   48  --   1.03103265E+02  4.53711333E+01 -2.26837584E+00  1.07977381E+01
  55   55   55     Ba   56  --   1.49726652E+02  5.32676652E+01  5.62668648E-01  8.44041235E+00
  56   56   56     Ba   56  --   1.52368610E+02  5.29230696E+01  1.91742254E+00  8.43139263E+00
  57   57   57     Ba   56  --   1.51441837E+02  5.31838692E+01  1.49160885E+00  8.43183445E+00
  58   58   58     Ba   56  --   1.49736232E+02  5.30083207E+01 -5.47496797E-01  8.43974731E+00
  59   59   59     Ba   56  --   1.52584122E+02  5.28180904E+01  1.87828399E+00  8.43141507E+00
  60   60   60     Ba   56  --   1.51668293E+02  5.35203025E+01  1.36286873E+00  8.43327637E+00
------------------------------------------------------------------------------------------------
  Sum                            5.63903669E+03  1.37373967E+03 -3.06332737E-12  4.68000008E+02
```

The error bar is the root of the sum of the squares of the two changes in each element's mean. It covers the settings and the choice between these two functionals, and not the choice of how to divide space.

| Element | First run (e) | Lighter settings (e) | HSE06 (e) | ± |
| --- | --- | --- | --- | --- |
| Ba | +1.542 | +1.547 | +1.565 | 0.019 |
| Mg | +1.670 | +1.669 | +1.663 | 0.006 |
| Zn | +1.244 | +1.246 | +1.262 | 0.017 |
| Cd | +1.168 | +1.169 | +1.189 | 0.019 |
| O | -1.358 | -1.360 | -1.373 | 0.014 |

Hirshfeld's rule divides space otherwise. It shares the density at each point among the atoms in proportion to their free, neutral densities, and usually gives smaller charges. Here it was applied to the smooth valence density of the first run.

```
* Integrated atomic properties
# Integrable properties 1 to 4
# Id   cp   ncp   Name  Z   mult     Volume            Pop             Lap          electrons
  1    1    1      O    8   --   5.22519561E+01  8.38696489E+00 -2.42759797E+00  6.32056327E+00
  2    2    2      O    8   --   5.97872255E+01  8.41959601E+00 -2.58432826E+00  6.40933982E+00
  3    3    3      O    8   --   5.46519730E+01  8.38980964E+00 -2.73014730E+00  6.33377114E+00
  4    4    4      O    8   --   5.40481022E+01  8.36403926E+00 -2.47419209E+00  6.36301392E+00
  5    5    5      O    8   --   5.34128011E+01  8.40409769E+00 -2.65132667E+00  6.32732019E+00
  6    6    6      O    8   --   5.98394160E+01  8.54611849E+00 -2.38700678E+00  6.42082291E+00
  7    7    7      O    8   --   5.40393566E+01  8.36112401E+00 -2.32224819E+00  6.37403605E+00
  8    8    8      O    8   --   5.36947923E+01  8.37360451E+00 -2.33307650E+00  6.37349245E+00
  9    9    9      O    8   --   5.43001234E+01  8.41421713E+00 -2.32008626E+00  6.37393631E+00
  10   10   10     O    8   --   5.43203570E+01  8.38729082E+00 -2.32293100E+00  6.37475488E+00
  11   11   11     O    8   --   5.48708165E+01  8.37198348E+00 -2.29947830E+00  6.36207313E+00
  12   12   12     O    8   --   5.51960509E+01  8.45970183E+00 -2.61227869E+00  6.34948202E+00
  13   13   13     O    8   --   6.01452395E+01  8.42933976E+00 -2.37622391E+00  6.42266509E+00
  14   14   14     O    8   --   5.43885351E+01  8.40217470E+00 -2.42760681E+00  6.34759393E+00
  15   15   15     O    8   --   5.40493594E+01  8.42361084E+00 -2.28831237E+00  6.38279925E+00
  16   16   16     O    8   --   5.30935560E+01  8.36999362E+00 -2.57236365E+00  6.32723256E+00
  17   17   17     O    8   --   5.89183437E+01  8.38824515E+00 -2.40636814E+00  6.40911780E+00
  18   18   18     O    8   --   5.38510435E+01  8.35049515E+00 -2.58892581E+00  6.32770954E+00
  19   19   19     O    8   --   5.32041289E+01  8.35201319E+00 -2.51773700E+00  6.35110852E+00
  20   20   20     O    8   --   5.43340035E+01  8.44223075E+00 -2.62314516E+00  6.34264070E+00
  21   21   21     O    8   --   5.98332548E+01  8.52184323E+00 -2.38563588E+00  6.42075861E+00
  22   22   22     O    8   --   5.40330217E+01  8.36339741E+00 -2.32207255E+00  6.37387202E+00
  23   23   23     O    8   --   5.37073820E+01  8.36360086E+00 -2.32666840E+00  6.37158283E+00
  24   24   24     O    8   --   5.42940315E+01  8.42758004E+00 -2.32095993E+00  6.37402328E+00
  25   25   25     O    8   --   5.43404277E+01  8.35744728E+00 -2.32177671E+00  6.37456843E+00
  26   26   26     O    8   --   5.41678036E+01  8.37673764E+00 -2.13120218E+00  6.36040594E+00
  27   27   27     O    8   --   5.41797436E+01  8.38525564E+00 -2.64052438E+00  6.33560662E+00
  28   28   28     O    8   --   6.01533441E+01  8.46340474E+00 -2.37749441E+00  6.42276523E+00
  29   29   29     O    8   --   5.34805496E+01  8.38909629E+00 -2.46423896E+00  6.33924992E+00
  30   30   30     O    8   --   5.41299485E+01  8.38677881E+00 -2.28531482E+00  6.38220810E+00
  31   31   31     Mg   12  --   1.00944948E+02  1.15827346E+01  3.39593794E+00  1.73121481E+00
  32   32   32     Mg   12  --   9.78220232E+01  1.15481859E+01  3.29294707E+00  1.78105942E+00
  33   33   33     Mg   12  --   1.04935746E+02  1.16218515E+01  3.58507184E+00  1.75698856E+00
  34   34   34     Mg   12  --   1.00900555E+02  1.16001113E+01  3.45809421E+00  1.74948740E+00
  35   35   35     Mg   12  --   9.96822446E+01  1.15745982E+01  3.41813374E+00  1.73194327E+00
  36   36   36     Mg   12  --   9.97673829E+01  1.15952736E+01  3.40826753E+00  1.73466149E+00
  37   37   37     Zn   30  --   1.00963645E+02  3.00967331E+01  1.51513306E+00  1.15656367E+01
  38   38   38     Zn   30  --   9.62671398E+01  3.18146344E+01  1.44957819E+00  1.15911525E+01
  39   39   39     Zn   30  --   9.76843665E+01  2.87286798E+01  1.48765763E+00  1.15880740E+01
  40   40   40     Zn   30  --   9.99354789E+01  2.88495927E+01  1.44635629E+00  1.15870740E+01
  41   41   41     Zn   30  --   1.04845453E+02  2.97499052E+01  1.71086139E+00  1.15948977E+01
  42   42   42     Zn   30  --   1.01585931E+02  2.85523515E+01  1.57973277E+00  1.15861232E+01
  43   43   43     Cd   48  --   1.26321737E+02  4.63182553E+01  1.26270523E+00  1.15481103E+01
  44   44   44     Cd   48  --   1.26139689E+02  4.73868834E+01  1.21613401E+00  1.15440064E+01
  45   45   45     Cd   48  --   1.26618242E+02  4.60127084E+01  1.27334241E+00  1.15475597E+01
  46   46   46     Cd   48  --   1.26555520E+02  4.61725474E+01  1.25692243E+00  1.15461958E+01
  47   47   47     Cd   48  --   1.29178001E+02  4.61001144E+01  1.43712909E+00  1.15518149E+01
  48   48   48     Cd   48  --   1.31845513E+02  4.63632461E+01  1.65213924E+00  1.15625279E+01
  49   49   49     Cd   48  --   1.26354306E+02  4.62683044E+01  1.26366839E+00  1.15478326E+01
  50   50   50     Cd   48  --   1.26071809E+02  4.59012550E+01  1.23429935E+00  1.15412132E+01
  51   51   51     Cd   48  --   1.26561176E+02  4.60558213E+01  1.27101758E+00  1.15480069E+01
  52   52   52     Cd   48  --   1.26540603E+02  4.61585383E+01  1.25670257E+00  1.15464912E+01
  53   53   53     Cd   48  --   1.29379084E+02  4.59278671E+01  1.44045376E+00  1.15513760E+01
  54   54   54     Cd   48  --   1.29773534E+02  4.67006219E+01  1.63371843E+00  1.15717029E+01
  55   55   55     Ba   56  --   2.03581948E+02  1.23120803E+02  4.44210314E+00  9.69621258E+00
  56   56   56     Ba   56  --   2.10441187E+02  5.53869231E+01  4.47808360E+00  9.73439000E+00
  57   57   57     Ba   56  --   2.09693411E+02  5.38745447E+01  4.52382641E+00  9.74401733E+00
  58   58   58     Ba   56  --   2.03780394E+02  5.39238988E+01  4.46712033E+00  9.69784545E+00
  59   59   59     Ba   56  --   2.10541332E+02  5.61337022E+01  4.47125336E+00  9.73237640E+00
  60   60   60     Ba   56  --   2.09607605E+02  5.40749215E+01  4.51287806E+00  9.74149221E+00
------------------------------------------------------------------------------------------------
  Sum                            5.63903669E+03  1.45126740E+03 -7.43629247E-09  4.67999999E+02
```

critic2 took 19.6 s, reading the grids included, with 16 threads (AMD EPYC).

| Element | Valence | Mean N | Hirshfeld charge (e) | Bader charge (e) |
| --- | --- | --- | --- | --- |
| Ba | 10 | 9.724 | +0.276 | +1.542 |
| Mg | 2 | 1.748 | +0.252 | +1.670 |
| Zn | 12 | 11.586 | +0.414 | +1.244 |
| Cd | 12 | 11.551 | +0.449 | +1.168 |
| O | 6 | 6.368 | -0.368 | -1.358 |

The nominal charges are oxidation states that were assumed with the composition, and not calculated, so they need not be this structure's. Against them the mean Bader charges are Ba +1.54 for +2 (77%), Mg +1.67 for +2 (83%), Zn +1.24 for +2 (62%), Cd +1.17 for +2 (58%) and O -1.36 for -2 (68%).

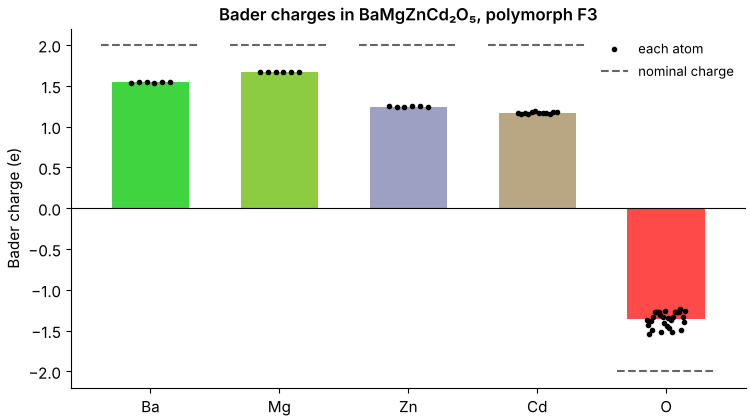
The Bader charge of each atom (dots) and each element's mean (bars), with the assumed nominal charges (dashed).

Neighbours are pairs with no third atom in the sphere that they span, and within 1.2 times either atom's nearest distance, with each distance scaled by the two covalent radii. A contact with under a fifth of the density of the densest one between the same elements is left out, as is one whose line dips twice. Along each pair's straight line the density of all electrons was interpolated, and its least value found. That lies close to the bond critical point of an unbent bond. It is low where closed shells touch, and higher where electrons are shared. Its place divides the distance into two radii.

| Pair | Distance (Å) | In the cell | Least density (e/Å³) | First radius (Å) | Second radius (Å) |
| --- | --- | --- | --- | --- | --- |
| Zn6–O14 | 1.925 | 1 | 0.666 | 0.94 | 0.98 |
| Zn3–O20 | 1.933 | 1 | 0.653 | 0.95 | 0.99 |
| Zn5–O12 | 1.937 | 1 | 0.650 | 0.95 | 0.99 |
| Zn1–O3 | 1.952 | 1 | 0.627 | 0.96 | 1.00 |
| Zn4–O17 | 1.962 | 1 | 0.607 | 0.96 | 1.00 |
| Zn6–O29 | 1.964 | 1 | 0.608 | 0.96 | 1.00 |
| Zn4–O16 | 1.966 | 1 | 0.606 | 0.96 | 1.00 |
| Zn2–O5 | 1.974 | 1 | 0.596 | 0.97 | 1.01 |
| Zn1–O18 | 1.976 | 1 | 0.594 | 0.97 | 1.01 |
| Zn6–O18 | 1.980 | 1 | 0.589 | 0.97 | 1.01 |
| Zn2–O4 | 1.981 | 1 | 0.593 | 0.97 | 1.01 |
| Zn3–O4 | 1.985 | 1 | 0.588 | 0.97 | 1.01 |
| Zn1–O1 | 1.988 | 1 | 0.578 | 0.97 | 1.01 |
| Zn5–O27 | 1.988 | 1 | 0.578 | 0.97 | 1.01 |
| Zn4–O1 | 1.994 | 1 | 0.569 | 0.98 | 1.02 |
| Zn5–O26 | 2.004 | 1 | 0.553 | 0.98 | 1.02 |
| Zn2–O19 | 2.043 | 1 | 0.514 | 0.98 | 1.06 |
| Zn3–O19 | 2.044 | 1 | 0.513 | 0.98 | 1.06 |
| Zn2–O16 | 2.068 | 1 | 0.486 | 1.01 | 1.05 |
| Zn3–O1 | 2.096 | 1 | 0.454 | 1.03 | 1.07 |
| Zn6–O27 | 2.118 | 1 | 0.433 | 1.04 | 1.08 |
| Zn1–O5 | 2.126 | 1 | 0.424 | 1.04 | 1.08 |
| Zn4–O19 | 2.128 | 1 | 0.423 | 1.04 | 1.09 |
| Zn5–O29 | 2.165 | 1 | 0.389 | 1.04 | 1.13 |
| Cd6–O14 | 2.179 | 1 | 0.499 | 1.13 | 1.05 |
| Cd2–O2 | 2.181 | 1 | 0.500 | 1.13 | 1.05 |
| Cd1–O6 | 2.183 | 1 | 0.488 | 1.14 | 1.05 |
| Cd7–O21 | 2.184 | 1 | 0.487 | 1.14 | 1.05 |
| Cd9–O21 | 2.184 | 1 | 0.485 | 1.14 | 1.05 |
| Cd3–O6 | 2.186 | 1 | 0.484 | 1.14 | 1.05 |
| Cd10–O28 | 2.194 | 1 | 0.477 | 1.14 | 1.05 |
| Cd4–O13 | 2.195 | 1 | 0.476 | 1.14 | 1.05 |
| Cd5–O13 | 2.201 | 1 | 0.469 | 1.14 | 1.06 |
| Cd11–O28 | 2.203 | 1 | 0.467 | 1.15 | 1.06 |
| Cd12–O29 | 2.205 | 1 | 0.471 | 1.15 | 1.06 |
| Cd8–O17 | 2.218 | 1 | 0.450 | 1.15 | 1.06 |
| Cd12–O15 | 2.253 | 1 | 0.429 | 1.17 | 1.08 |
| Cd8–O23 | 2.254 | 1 | 0.425 | 1.17 | 1.08 |
| Cd12–O30 | 2.256 | 1 | 0.427 | 1.17 | 1.08 |
| Cd5–O11 | 2.257 | 1 | 0.423 | 1.17 | 1.08 |
| Cd11–O11 | 2.257 | 1 | 0.422 | 1.17 | 1.08 |
| Cd12–O11 | 2.259 | 1 | 0.420 | 1.17 | 1.08 |
| Cd6–O15 | 2.267 | 1 | 0.416 | 1.18 | 1.09 |
| Cd6–O26 | 2.270 | 1 | 0.407 | 1.18 | 1.09 |
| Cd1–O23 | 2.271 | 1 | 0.412 | 1.18 | 1.09 |
| Cd8–O8 | 2.271 | 1 | 0.410 | 1.18 | 1.09 |
| Cd7–O23 | 2.272 | 1 | 0.412 | 1.18 | 1.09 |
| Cd6–O30 | 2.273 | 1 | 0.411 | 1.18 | 1.09 |
| Cd11–O30 | 2.273 | 1 | 0.406 | 1.18 | 1.09 |
| Cd1–O25 | 2.277 | 1 | 0.403 | 1.18 | 1.09 |
| Cd3–O9 | 2.277 | 1 | 0.402 | 1.18 | 1.09 |
| Cd3–O24 | 2.277 | 1 | 0.403 | 1.18 | 1.09 |
| Cd4–O7 | 2.277 | 1 | 0.403 | 1.18 | 1.09 |
| Cd4–O22 | 2.277 | 1 | 0.403 | 1.18 | 1.09 |
| Cd7–O10 | 2.277 | 1 | 0.403 | 1.18 | 1.09 |
| Cd1–O8 | 2.278 | 1 | 0.407 | 1.18 | 1.09 |
| Cd7–O25 | 2.278 | 1 | 0.402 | 1.18 | 1.09 |
| Cd7–O8 | 2.278 | 1 | 0.407 | 1.18 | 1.09 |
| Cd9–O22 | 2.278 | 1 | 0.406 | 1.18 | 1.09 |
| Cd9–O7 | 2.278 | 1 | 0.406 | 1.18 | 1.09 |
| Cd9–O24 | 2.278 | 1 | 0.402 | 1.18 | 1.09 |
| Cd9–O9 | 2.278 | 1 | 0.402 | 1.18 | 1.09 |
| Cd10–O22 | 2.278 | 1 | 0.402 | 1.18 | 1.09 |
| Cd10–O7 | 2.278 | 1 | 0.402 | 1.18 | 1.09 |
| Cd1–O10 | 2.279 | 1 | 0.401 | 1.19 | 1.09 |
| Cd3–O22 | 2.279 | 1 | 0.406 | 1.19 | 1.09 |
| Cd5–O30 | 2.279 | 1 | 0.401 | 1.19 | 1.09 |
| Cd5–O15 | 2.279 | 1 | 0.401 | 1.19 | 1.09 |
| Cd3–O7 | 2.280 | 1 | 0.405 | 1.19 | 1.09 |
| Cd11–O15 | 2.280 | 1 | 0.400 | 1.19 | 1.09 |
| Cd12–O26 | 2.280 | 1 | 0.400 | 1.19 | 1.09 |
| Cd10–O9 | 2.281 | 1 | 0.404 | 1.19 | 1.09 |
| Cd10–O24 | 2.281 | 1 | 0.403 | 1.19 | 1.09 |
| Cd4–O24 | 2.282 | 1 | 0.403 | 1.19 | 1.10 |
| Cd2–O25 | 2.283 | 1 | 0.402 | 1.19 | 1.10 |
| Cd2–O10 | 2.283 | 1 | 0.402 | 1.19 | 1.10 |
| Cd4–O9 | 2.283 | 1 | 0.403 | 1.19 | 1.10 |
| Cd5–O26 | 2.288 | 1 | 0.394 | 1.19 | 1.10 |
| Cd8–O10 | 2.288 | 1 | 0.398 | 1.19 | 1.10 |
| Cd8–O25 | 2.289 | 1 | 0.397 | 1.19 | 1.10 |
| Cd11–O26 | 2.291 | 1 | 0.390 | 1.19 | 1.10 |
| Cd2–O8 | 2.294 | 1 | 0.388 | 1.19 | 1.10 |
| Cd2–O23 | 2.295 | 1 | 0.387 | 1.19 | 1.10 |
| Cd6–O11 | 2.303 | 1 | 0.379 | 1.20 | 1.11 |
| Mg6–O20 | 1.949 | 1 | 0.383 | 0.86 | 1.09 |
| Mg1–O20 | 1.951 | 1 | 0.382 | 0.86 | 1.09 |
| Mg1–O12 | 1.960 | 1 | 0.374 | 0.86 | 1.10 |
| Mg4–O14 | 1.976 | 1 | 0.355 | 0.87 | 1.11 |
| Mg4–O3 | 1.983 | 1 | 0.352 | 0.85 | 1.13 |
| Mg1–O5 | 1.985 | 1 | 0.349 | 0.85 | 1.13 |
| Mg6–O5 | 1.986 | 1 | 0.349 | 0.85 | 1.13 |
| Mg5–O16 | 1.991 | 1 | 0.346 | 0.86 | 1.13 |
| Mg2–O2 | 1.994 | 1 | 0.334 | 0.88 | 1.12 |
| Mg6–O27 | 1.995 | 1 | 0.343 | 0.86 | 1.14 |
| Mg5–O3 | 2.000 | 1 | 0.336 | 0.86 | 1.14 |
| Mg3–O12 | 2.001 | 1 | 0.336 | 0.86 | 1.14 |
| Mg4–O29 | 2.001 | 1 | 0.333 | 0.86 | 1.14 |
| Mg2–O16 | 2.011 | 1 | 0.327 | 0.86 | 1.15 |
| Mg5–O18 | 2.015 | 1 | 0.323 | 0.87 | 1.15 |
| Mg3–O11 | 2.018 | 1 | 0.318 | 0.87 | 1.15 |
| Mg2–O1 | 2.036 | 1 | 0.306 | 0.88 | 1.16 |
| Mg5–O20 | 2.037 | 1 | 0.307 | 0.88 | 1.16 |
| Mg3–O27 | 2.043 | 1 | 0.301 | 0.88 | 1.16 |
| Mg4–O12 | 2.050 | 1 | 0.297 | 0.88 | 1.17 |
| Mg3–O14 | 2.055 | 1 | 0.294 | 0.88 | 1.17 |
| Mg6–O3 | 2.063 | 1 | 0.289 | 0.89 | 1.18 |
| Mg2–O4 | 2.070 | 1 | 0.284 | 0.89 | 1.18 |
| Mg1–O18 | 2.091 | 1 | 0.267 | 0.90 | 1.19 |
| Mg3–O29 | 2.229 | 1 | 0.189 | 0.94 | 1.29 |
| Mg2–O19 | 2.238 | 1 | 0.185 | 0.94 | 1.30 |
| Mg4–O27 | 2.260 | 1 | 0.175 | 0.95 | 1.31 |
| Mg5–O5 | 2.278 | 1 | 0.168 | 0.96 | 1.32 |
| Ba4–O4 | 2.776 | 1 | 0.192 | 1.50 | 1.28 |
| Ba1–O8 | 2.781 | 1 | 0.190 | 1.50 | 1.28 |
| Ba3–O15 | 2.787 | 1 | 0.186 | 1.50 | 1.28 |
| Ba4–O8 | 2.791 | 1 | 0.186 | 1.51 | 1.28 |
| Ba3–O30 | 2.792 | 1 | 0.184 | 1.51 | 1.28 |
| Ba1–O4 | 2.797 | 1 | 0.184 | 1.51 | 1.29 |
| Ba1–O2 | 2.801 | 1 | 0.190 | 1.51 | 1.29 |
| Ba4–O2 | 2.804 | 1 | 0.189 | 1.51 | 1.29 |
| Ba6–O7 | 2.808 | 1 | 0.179 | 1.52 | 1.29 |
| Ba1–O23 | 2.809 | 1 | 0.179 | 1.52 | 1.29 |
| Ba4–O19 | 2.810 | 1 | 0.180 | 1.52 | 1.29 |
| Ba6–O22 | 2.812 | 1 | 0.178 | 1.52 | 1.29 |
| Ba6–O15 | 2.814 | 1 | 0.177 | 1.52 | 1.29 |
| Ba4–O23 | 2.816 | 1 | 0.176 | 1.52 | 1.30 |
| Ba3–O22 | 2.822 | 1 | 0.174 | 1.52 | 1.30 |
| Ba3–O7 | 2.822 | 1 | 0.174 | 1.52 | 1.30 |
| Ba4–O17 | 2.825 | 1 | 0.179 | 1.53 | 1.30 |
| Ba6–O30 | 2.825 | 1 | 0.173 | 1.53 | 1.30 |
| Ba2–O10 | 2.827 | 1 | 0.173 | 1.53 | 1.30 |
| Ba2–O25 | 2.827 | 1 | 0.173 | 1.53 | 1.30 |
| Ba1–O19 | 2.830 | 1 | 0.174 | 1.53 | 1.30 |
| Ba5–O9 | 2.830 | 1 | 0.172 | 1.53 | 1.30 |
| Ba2–O24 | 2.833 | 1 | 0.171 | 1.53 | 1.30 |
| Ba5–O24 | 2.834 | 1 | 0.170 | 1.53 | 1.30 |
| Ba2–O9 | 2.838 | 1 | 0.169 | 1.53 | 1.31 |
| Ba5–O10 | 2.839 | 1 | 0.169 | 1.53 | 1.31 |
| Ba5–O25 | 2.843 | 1 | 0.167 | 1.54 | 1.31 |
| Ba1–O17 | 2.845 | 1 | 0.173 | 1.54 | 1.31 |
| Ba6–O28 | 2.863 | 1 | 0.167 | 1.55 | 1.32 |
| Ba5–O21 | 2.864 | 1 | 0.167 | 1.55 | 1.32 |
| Ba2–O6 | 2.866 | 1 | 0.167 | 1.55 | 1.32 |
| Ba3–O13 | 2.867 | 1 | 0.166 | 1.55 | 1.32 |
| Ba5–O6 | 2.868 | 1 | 0.166 | 1.55 | 1.32 |
| Ba2–O21 | 2.869 | 1 | 0.166 | 1.55 | 1.32 |
| Ba3–O28 | 2.869 | 1 | 0.165 | 1.55 | 1.32 |
| Ba6–O13 | 2.873 | 1 | 0.164 | 1.55 | 1.32 |
| Ba6–O13 | 2.876 | 1 | 0.163 | 1.55 | 1.32 |
| Ba3–O13 | 2.877 | 1 | 0.163 | 1.55 | 1.32 |
| Ba2–O6 | 2.878 | 1 | 0.163 | 1.55 | 1.32 |
| Ba5–O21 | 2.880 | 1 | 0.162 | 1.56 | 1.32 |
| Ba2–O21 | 2.881 | 1 | 0.162 | 1.56 | 1.33 |
| Ba3–O28 | 2.881 | 1 | 0.162 | 1.56 | 1.33 |
| Ba5–O6 | 2.881 | 1 | 0.162 | 1.56 | 1.33 |
| Ba6–O28 | 2.881 | 1 | 0.162 | 1.56 | 1.33 |
| Ba1–O17 | 2.909 | 1 | 0.153 | 1.57 | 1.34 |
| Ba4–O17 | 2.922 | 1 | 0.150 | 1.58 | 1.34 |
| Ba1–O2 | 2.947 | 1 | 0.143 | 1.59 | 1.36 |
| Ba4–O2 | 2.949 | 1 | 0.143 | 1.59 | 1.36 |
| Zn1–Zn2 | 2.877 | 1 | 0.144 | 1.44 | 1.44 |
| Zn5–Cd12 | 2.999 | 1 | 0.138 | 1.44 | 1.56 |
| Cd11–Cd12 | 3.171 | 1 | 0.122 | 1.59 | 1.59 |
| Cd12–Cd5 | 3.178 | 1 | 0.121 | 1.59 | 1.59 |
| Cd11–Cd12 | 3.180 | 1 | 0.119 | 1.59 | 1.59 |
| Cd12–Cd5 | 3.180 | 1 | 0.119 | 1.59 | 1.59 |
| Cd11–Cd6 | 3.199 | 1 | 0.116 | 1.60 | 1.60 |
| Cd5–Cd6 | 3.204 | 2 | 0.116 | 1.60 | 1.60 |
| Cd11–Cd6 | 3.212 | 1 | 0.115 | 1.61 | 1.61 |
| Mg3–Zn6 | 2.934 | 1 | 0.111 | 1.11 | 1.82 |
| Ba1–Zn2 | 3.130 | 1 | 0.110 | 1.69 | 1.44 |
| Ba4–Zn3 | 3.160 | 1 | 0.105 | 1.71 | 1.45 |
| Ba4–Zn4 | 3.428 | 1 | 0.073 | 1.78 | 1.65 |
| Ba1–Zn4 | 3.449 | 1 | 0.072 | 1.79 | 1.66 |
| Ba1–Ba4 | 3.480 | 1 | 0.071 | 1.74 | 1.74 |
| Ba3–Ba6 | 3.504 | 1 | 0.068 | 1.75 | 1.75 |
| Ba2–Ba5 | 3.505 | 2 | 0.067 | 1.75 | 1.75 |
| Ba3–Ba6 | 3.505 | 1 | 0.067 | 1.75 | 1.75 |
| Ba1–Ba4 | 3.530 | 1 | 0.065 | 1.76 | 1.76 |
| Ba1–Cd2 | 3.547 | 1 | 0.071 | 1.81 | 1.74 |
| Ba1–Cd8 | 3.550 | 1 | 0.070 | 1.81 | 1.74 |
| Ba4–Cd8 | 3.555 | 1 | 0.070 | 1.81 | 1.74 |
| Ba1–Cd2 | 3.572 | 1 | 0.067 | 1.82 | 1.75 |
| Ba4–Cd2 | 3.580 | 1 | 0.066 | 1.83 | 1.75 |
| Ba1–Cd8 | 3.591 | 1 | 0.066 | 1.83 | 1.76 |
| Ba6–Cd10 | 3.591 | 1 | 0.067 | 1.83 | 1.76 |
| Ba4–Cd8 | 3.592 | 1 | 0.065 | 1.83 | 1.76 |
| Ba6–Cd10 | 3.594 | 1 | 0.066 | 1.83 | 1.76 |
| Ba6–Cd4 | 3.594 | 1 | 0.066 | 1.83 | 1.76 |
| Ba6–Cd12 | 3.594 | 1 | 0.068 | 1.83 | 1.76 |
| Ba6–Cd4 | 3.596 | 1 | 0.066 | 1.83 | 1.76 |
| Ba3–Cd4 | 3.598 | 1 | 0.066 | 1.83 | 1.76 |
| Ba3–Cd10 | 3.600 | 1 | 0.066 | 1.84 | 1.76 |
| Ba2–Cd1 | 3.601 | 1 | 0.066 | 1.84 | 1.76 |
| Ba3–Cd4 | 3.602 | 1 | 0.066 | 1.84 | 1.76 |
| Ba3–Cd10 | 3.603 | 1 | 0.065 | 1.84 | 1.77 |
| Ba5–Cd7 | 3.604 | 1 | 0.065 | 1.84 | 1.77 |
| Ba2–Cd7 | 3.605 | 1 | 0.065 | 1.84 | 1.77 |
| Ba5–Cd1 | 3.606 | 1 | 0.065 | 1.84 | 1.77 |
| Ba5–Cd9 | 3.610 | 1 | 0.065 | 1.84 | 1.77 |
| Ba2–Cd3 | 3.613 | 1 | 0.065 | 1.84 | 1.77 |
| Ba5–Cd3 | 3.613 | 1 | 0.065 | 1.84 | 1.77 |
| Ba2–Cd9 | 3.614 | 1 | 0.065 | 1.84 | 1.77 |

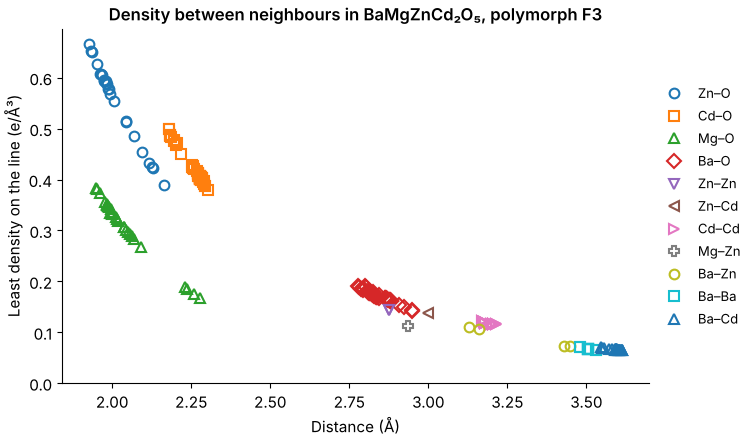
The least electron density on the straight line between each pair of neighbours, against their distance.

This is the density in e/Å³ along the densest contact of each pair of elements, against the share of the way from the first atom to the second.

| Share | Zn–O, 1.93 Å | Cd–O, 2.18 Å | Mg–O, 1.95 Å | Ba–O, 2.78 Å | Zn–Zn, 2.88 Å | Zn–Cd, 3.00 Å | Cd–Cd, 3.17 Å | Mg–Zn, 2.93 Å | Ba–Zn, 3.13 Å | Ba–Ba, 3.48 Å | Ba–Cd, 3.55 Å |
| --- | --- | --- | --- | --- | --- | --- | --- | --- | --- | --- | --- |
| 0.15 | 45.1 | 25.4 | 19.1 | 23.4 | 14.4 | 12.2 | 13.5 | 5.24 | 14.1 | 8.52 | 7.75 |
| 0.20 | 21.8 | 16.4 | 8.27 | 6.32 | 4.06 | 3.3 | 5.11 | 1.37 | 3.74 | 2.58 | 2.41 |
| 0.25 | 9.24 | 9.15 | 3.41 | 2.57 | 1.31 | 1.06 | 1.77 | 0.399 | 1.82 | 1.35 | 1.26 |
| 0.30 | 3.94 | 4.45 | 1.43 | 1.5 | 0.538 | 0.445 | 0.682 | 0.165 | 1.05 | 0.71 | 0.643 |
| 0.35 | 1.83 | 2.13 | 0.676 | 0.918 | 0.286 | 0.246 | 0.315 | 0.116 | 0.58 | 0.348 | 0.31 |
| 0.40 | 1.01 | 1.09 | 0.422 | 0.539 | 0.189 | 0.169 | 0.182 | 0.112 | 0.311 | 0.169 | 0.153 |
| 0.45 | 0.717 | 0.658 | 0.387 | 0.321 | 0.153 | 0.142 | 0.134 | 0.119 | 0.176 | 0.0921 | 0.0894 |
| 0.50 | 0.671 | 0.51 | 0.47 | 0.216 | 0.144 | 0.139 | 0.122 | 0.131 | 0.12 | 0.0714 | 0.0716 |
| 0.55 | 0.776 | 0.524 | 0.648 | 0.193 | 0.154 | 0.161 | 0.134 | 0.15 | 0.111 | 0.0921 | 0.0789 |
| 0.60 | 1.03 | 0.663 | 0.949 | 0.242 | 0.192 | 0.231 | 0.183 | 0.187 | 0.136 | 0.169 | 0.109 |
| 0.65 | 1.48 | 0.963 | 1.43 | 0.376 | 0.29 | 0.413 | 0.317 | 0.274 | 0.209 | 0.348 | 0.185 |
| 0.70 | 2.19 | 1.5 | 2.17 | 0.655 | 0.544 | 0.91 | 0.684 | 0.494 | 0.389 | 0.71 | 0.385 |
| 0.75 | 3.25 | 2.38 | 3.3 | 1.23 | 1.32 | 2.34 | 1.78 | 1.18 | 0.895 | 1.35 | 0.997 |
| 0.80 | 4.72 | 3.75 | 4.86 | 2.32 | 4.06 | 6.41 | 5.11 | 3.67 | 2.71 | 2.59 | 3.08 |
| 0.85 | 6.58 | 5.58 | 6.83 | 4.25 | 14.4 | 15.3 | 13.5 | 13.3 | 10.2 | 8.52 | 9.8 |

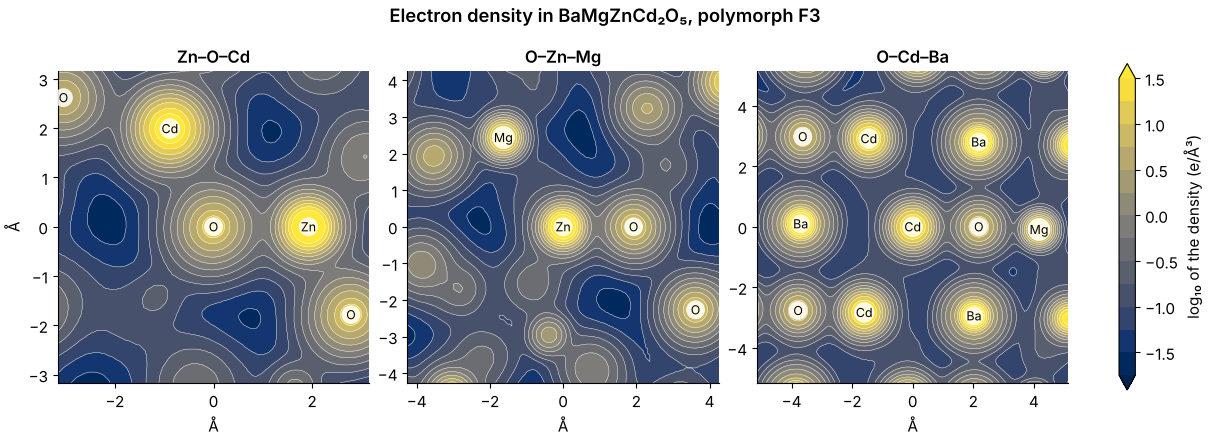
The density of all electrons in planes through Zn–O–Cd, O–Zn–Mg and O–Cd–Ba, with contours a quarter of a decade apart. Atoms within 0.35 Å of a plane are labelled.

The electron localisation function, ELF, is near 1 where electrons pair, 0.5 in a uniform gas, and near 0 between closed shells. It was found from the smooth valence orbitals on a grid of 36×36×160 points, so it is only qualitative near a nucleus, and means nothing inside the cores. These are its values along the same lines.

| Share | Zn–O | Cd–O | Mg–O | Ba–O | Zn–Zn | Zn–Cd | Cd–Cd | Mg–Zn | Ba–Zn | Ba–Ba | Ba–Cd |
| --- | --- | --- | --- | --- | --- | --- | --- | --- | --- | --- | --- |
| 0.25 | 0.03 | 0.05 | 0.09 | 0.88 | 0.15 | 0.15 | 0.22 | 0.02 | 0.90 | 0.91 | 0.90 |
| 0.30 | 0.07 | 0.12 | 0.22 | 0.89 | 0.15 | 0.14 | 0.23 | 0.04 | 0.89 | 0.86 | 0.83 |
| 0.35 | 0.13 | 0.18 | 0.39 | 0.85 | 0.11 | 0.10 | 0.15 | 0.06 | 0.80 | 0.70 | 0.59 |
| 0.40 | 0.16 | 0.20 | 0.56 | 0.71 | 0.09 | 0.09 | 0.09 | 0.07 | 0.54 | 0.31 | 0.20 |
| 0.45 | 0.18 | 0.17 | 0.67 | 0.37 | 0.09 | 0.08 | 0.07 | 0.08 | 0.20 | 0.06 | 0.05 |
| 0.50 | 0.25 | 0.15 | 0.75 | 0.12 | 0.10 | 0.07 | 0.07 | 0.08 | 0.07 | 0.02 | 0.04 |
| 0.55 | 0.45 | 0.25 | 0.80 | 0.09 | 0.10 | 0.08 | 0.07 | 0.09 | 0.06 | 0.06 | 0.05 |
| 0.60 | 0.68 | 0.50 | 0.84 | 0.22 | 0.10 | 0.10 | 0.09 | 0.09 | 0.10 | 0.31 | 0.09 |
| 0.65 | 0.80 | 0.70 | 0.86 | 0.51 | 0.12 | 0.17 | 0.15 | 0.10 | 0.14 | 0.70 | 0.13 |
| 0.70 | 0.83 | 0.80 | 0.86 | 0.73 | 0.16 | 0.23 | 0.23 | 0.15 | 0.19 | 0.86 | 0.21 |
| 0.75 | 0.80 | 0.81 | 0.83 | 0.82 | 0.15 | 0.18 | 0.22 | 0.15 | 0.21 | 0.91 | 0.26 |

| Pair | Mean ELF where the density is least |
| --- | --- |
| Zn–O | 0.19 |
| Cd–O | 0.15 |
| Mg–O | 0.58 |
| Ba–O | 0.08 |
| Zn–Zn | 0.10 |
| Zn–Cd | 0.08 |
| Cd–Cd | 0.06 |
| Mg–Zn | 0.07 |
| Ba–Zn | 0.05 |
| Ba–Ba | 0.02 |
| Ba–Cd | 0.03 |

Only the outer shell of Mg counts in this ELF, which raises it beside that element even where a bond is ionic. A high value there doesn't show covalent bonding.

Its maxima above 0.6 that lie over 0.45 Å from every nucleus mark bonding pairs, lone pairs, or the closed outer shell of an anion or a cation. One this close to a heavy atom can lie inside its core. In a void with almost no density the function is unreliable. Those over 0.5 Å beyond the nearest atom's covalent radius aren't listed. This is the highest beside each site.

| Nearest site | ELF | Fractional position | Distance (Å) | Next nearest | Its distance (Å) |
| --- | --- | --- | --- | --- | --- |
| Ba1 | 0.91 | 0.694 0.500 0.294 | 0.86 | O2 | 2.43 |
| Ba4 | 0.91 | 0.222 0.000 0.294 | 0.80 | O23 | 2.36 |
| Ba3 | 0.91 | 0.722 0.528 0.738 | 0.81 | O15 | 2.46 |
| Ba2 | 0.91 | 0.167 0.472 0.469 | 0.81 | O25 | 2.42 |
| Ba6 | 0.91 | 0.222 0.028 0.738 | 0.82 | O28 | 2.47 |
| Ba5 | 0.91 | 0.667 0.972 0.469 | 0.81 | O10 | 2.43 |
| O1 | 0.87 | 0.111 0.778 0.169 | 0.65 | Mg2 | 1.41 |
| O29 | 0.87 | 0.167 0.833 0.950 | 0.62 | Mg4 | 1.39 |
| O14 | 0.87 | 0.528 0.472 0.950 | 0.66 | Mg4 | 1.38 |
| O18 | 0.87 | 0.750 0.194 0.056 | 0.61 | Mg5 | 1.42 |
| O16 | 0.86 | 0.472 0.417 0.169 | 0.64 | Mg2 | 1.40 |
| O4 | 0.86 | 0.139 0.444 0.188 | 0.64 | Mg2 | 1.43 |
| O27 | 0.86 | 0.667 0.833 0.956 | 0.63 | Mg3 | 1.42 |
| O5 | 0.86 | 0.889 0.528 0.069 | 0.62 | Mg1 | 1.39 |
| O20 | 0.86 | 0.417 0.056 0.069 | 0.65 | Mg6 | 1.30 |
| O12 | 0.86 | 0.056 0.500 0.956 | 0.61 | Mg3 | 1.40 |
| O11 | 0.86 | 0.889 0.667 0.881 | 0.66 | Mg3 | 1.37 |
| O19 | 0.86 | 0.500 0.806 0.206 | 0.60 | Mg2 | 1.94 |
| O3 | 0.86 | 0.389 0.583 0.062 | 0.59 | Mg5 | 1.45 |
| O13 | 0.86 | 0.083 0.417 0.719 | 0.59 | Cd5 | 2.25 |
| O28 | 0.86 | 0.611 0.889 0.719 | 0.59 | Cd11 | 2.25 |
| O21 | 0.86 | 0.167 0.944 0.494 | 0.59 | Cd9 | 2.25 |
| O6 | 0.86 | 0.667 0.444 0.494 | 0.59 | Cd3 | 2.25 |
| O17 | 0.86 | 0.806 0.167 0.269 | 0.58 | Zn4 | 2.13 |
| O15 | 0.85 | 0.889 0.194 0.775 | 0.65 | Cd11 | 2.32 |
| O23 | 0.85 | 0.500 0.806 0.331 | 0.61 | Cd2 | 2.27 |
| O8 | 0.85 | 0.000 0.306 0.331 | 0.60 | Cd8 | 2.28 |
| O30 | 0.85 | 0.389 0.694 0.775 | 0.67 | Cd5 | 2.31 |
| O24 | 0.85 | 0.472 0.250 0.556 | 0.58 | Cd3 | 2.28 |
| O9 | 0.85 | 0.944 0.778 0.556 | 0.58 | Cd9 | 2.28 |
| O10 | 0.85 | 0.000 0.778 0.431 | 0.62 | Ba2 | 2.31 |
| O25 | 0.85 | 0.472 0.306 0.431 | 0.62 | Ba2 | 2.31 |
| O7 | 0.85 | 0.917 0.222 0.656 | 0.63 | Cd10 | 2.27 |
| O22 | 0.85 | 0.417 0.722 0.656 | 0.64 | Cd4 | 2.27 |
| O2 | 0.85 | 0.333 0.667 0.269 | 0.61 | Mg2 | 2.12 |
| O26 | 0.85 | 0.472 0.111 0.856 | 0.60 | Cd11 | 1.85 |

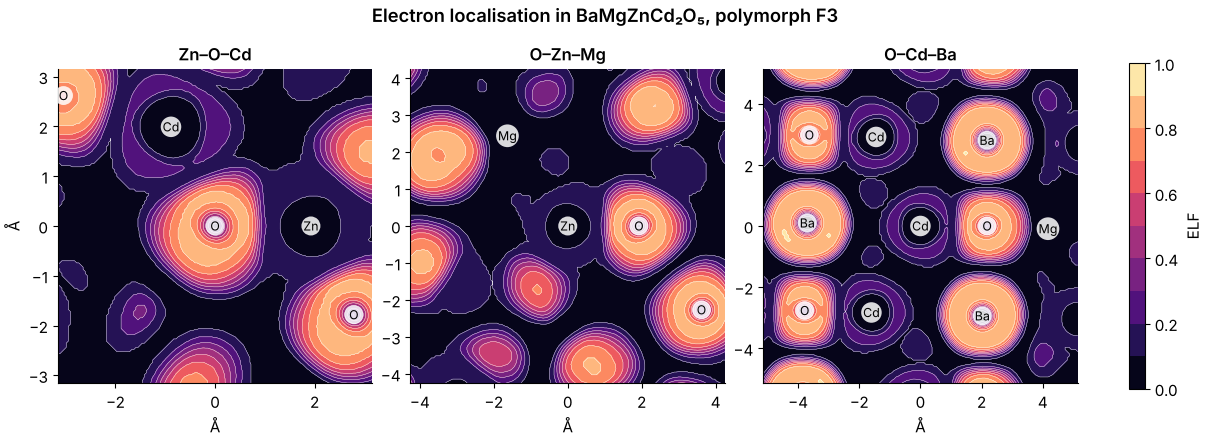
The electron localisation function of the valence electrons in planes through Zn–O–Cd, O–Zn–Mg and O–Cd–Ba. Atoms within 0.35 Å of a plane are labelled, and values inside their cores mean nothing. Any specks or ragged edges where the density is low are numerical noise.

VASP averages an electron's electrostatic energy in the smooth density over a small sphere round each nucleus. Between atoms of one element, a lower energy tends to bind the core electrons more tightly. It isn't a core level, which also feels exchange and correlation, and the true shape of the atom's own shells inside its sphere. So calculated core levels can split by more or less. These are VASP's values in eV, with the atoms in order of atomic number.

```
 average (electrostatic) potential at core
       1-118.4735       2-117.3702       3-118.0774       4-117.9864       5-118.4201
       6-117.7476       7-118.4153       8-118.4058       9-118.4032      10-118.3576
      11-118.4506      12-118.0332      13-117.7004      14-118.2784      15-118.4816
      16-118.1125      17-117.6548      18-118.4520      19-118.2086      20-118.0770
      21-117.7487      22-118.4123      23-118.3681      24-118.4006      25-118.3579
      26-118.7293      27-118.3429      28-117.6985      29-118.5373      30-118.4766
      31 -37.6027      32 -37.4283      33 -37.6823      34 -37.5001      35 -37.5725
      36 -37.6498      37 -67.4691      38 -67.4306      39 -67.3583      40 -67.2649
      41 -67.5177      42 -67.4238      43 -71.1037      44 -71.1014      45 -71.1323
      46 -71.1567      47 -71.1842      48 -71.1255      49 -71.1027      50 -71.1501
      51 -71.1326      52 -71.1554      53 -71.1863      54 -71.1690      55 -86.5058
      56 -86.7040      57 -86.6135      58 -86.4760      59 -86.7300      60 -86.6592
```

| Site | Energy at the core (eV) | Below the element's mean (eV) | Madelung potential of the Bader charges (V) | Of the nominal charges (V) |
| --- | --- | --- | --- | --- |
| Ba1 | -86.506 | -0.11 | -12.74 | -17.56 |
| Ba2 | -86.704 | +0.09 | -12.71 | -17.07 |
| Ba3 | -86.614 | 0.00 | -12.78 | -17.27 |
| Ba4 | -86.476 | -0.14 | -12.79 | -17.64 |
| Ba5 | -86.730 | +0.12 | -12.68 | -17.02 |
| Ba6 | -86.659 | +0.04 | -12.69 | -17.14 |
| Mg1 | -37.603 | +0.03 | -19.60 | -25.31 |
| Mg2 | -37.428 | -0.14 | -19.71 | -26.19 |
| Mg3 | -37.682 | +0.11 | -19.70 | -25.38 |
| Mg4 | -37.500 | -0.07 | -19.72 | -25.81 |
| Mg5 | -37.572 | 0.00 | -19.66 | -25.62 |
| Mg6 | -37.650 | +0.08 | -19.55 | -25.25 |
| Zn1 | -67.469 | +0.06 | -16.04 | -24.51 |
| Zn2 | -67.431 | +0.02 | -15.76 | -24.61 |
| Zn3 | -67.358 | -0.05 | -15.91 | -24.80 |
| Zn4 | -67.265 | -0.15 | -16.30 | -25.22 |
| Zn5 | -67.518 | +0.11 | -16.14 | -24.14 |
| Zn6 | -67.424 | +0.01 | -16.11 | -24.68 |
| Cd1 | -71.104 | -0.04 | -13.25 | -21.37 |
| Cd2 | -71.101 | -0.04 | -13.19 | -21.26 |
| Cd3 | -71.132 | -0.01 | -13.18 | -21.31 |
| Cd4 | -71.157 | +0.02 | -13.09 | -21.24 |
| Cd5 | -71.184 | +0.04 | -13.37 | -21.20 |
| Cd6 | -71.126 | -0.02 | -13.51 | -20.94 |
| Cd7 | -71.103 | -0.04 | -13.26 | -21.37 |
| Cd8 | -71.150 | +0.01 | -13.14 | -21.23 |
| Cd9 | -71.133 | -0.01 | -13.18 | -21.31 |
| Cd10 | -71.155 | +0.01 | -13.10 | -21.24 |
| Cd11 | -71.186 | +0.04 | -13.39 | -21.22 |
| Cd12 | -71.169 | +0.03 | -13.31 | -20.71 |
| O1 | -118.474 | +0.27 | +15.17 | +22.33 |
| O2 | -117.370 | -0.84 | +14.78 | +19.50 |
| O3 | -118.077 | -0.13 | +18.16 | +22.06 |
| O4 | -117.986 | -0.22 | +14.99 | +21.19 |
| O5 | -118.420 | +0.21 | +17.68 | +22.76 |
| O6 | -117.748 | -0.46 | +13.30 | +20.03 |
| O7 | -118.415 | +0.21 | +13.16 | +21.58 |
| O8 | -118.406 | +0.20 | +13.17 | +21.63 |
| O9 | -118.403 | +0.20 | +13.09 | +21.50 |
| O10 | -118.358 | +0.15 | +13.02 | +21.43 |
| O11 | -118.451 | +0.24 | +14.04 | +22.25 |
| O12 | -118.033 | -0.17 | +17.70 | +22.37 |
| O13 | -117.700 | -0.51 | +13.22 | +19.82 |
| O14 | -118.278 | +0.07 | +15.97 | +22.35 |
| O15 | -118.482 | +0.28 | +13.23 | +21.81 |
| O16 | -118.112 | -0.09 | +16.47 | +22.11 |
| O17 | -117.655 | -0.55 | +13.64 | +19.90 |
| O18 | -118.452 | +0.25 | +16.89 | +22.42 |
| O19 | -118.209 | 0.00 | +14.86 | +21.31 |
| O20 | -118.077 | -0.13 | +18.11 | +22.86 |
| O21 | -117.749 | -0.46 | +13.30 | +20.03 |
| O22 | -118.412 | +0.21 | +13.16 | +21.57 |
| O23 | -118.368 | +0.16 | +13.08 | +21.55 |
| O24 | -118.401 | +0.19 | +13.09 | +21.49 |
| O25 | -118.358 | +0.15 | +13.02 | +21.43 |
| O26 | -118.729 | +0.52 | +12.92 | +22.60 |
| O27 | -118.343 | +0.14 | +17.27 | +22.42 |
| O28 | -117.698 | -0.51 | +13.22 | +19.81 |
| O29 | -118.537 | +0.33 | +15.82 | +22.72 |
| O30 | -118.477 | +0.27 | +13.22 | +21.74 |

The Madelung potentials are Ewald sums over point charges at the other nuclei. A higher one binds electrons more tightly, but it leaves out the atom's own charge and the shapes of its neighbours, so it need not follow small shifts. Their energy, E = ½ Σ qV, is -10.17 eV per atom with the Bader charges and -21.77 with the nominal ones.

## Thermal expansion and heat capacity of polymorph F3

The phonons here are calculated in the learned interatomic potential that was used for the structure search.

A harmonic crystal doesn't expand. A real one does because its frequencies change with strain, so that straining it can lower the phonons' free energy at the cost of some elastic energy. Two routes are taken. The first expands to first order about the static structure, which gives every direction. The second finds the least of the free energy over several volumes, which also gives the bulk modulus against temperature, but it keeps the static shape of the cell at each volume. Neither includes the change of frequency that the phonons' own amplitudes bring.

Polymorph F3's values are those of ordering F3-1 (P1, 60 atoms) alone. It stands for 97% of the weight at 300 K, which is its own and that of any other orderings that weren't calculated and are assigned to it. It is periodic, so disorder among the sites isn't included.

### Polymorph F3

The ordering (P1, 60 atoms) was taken from DFT and relaxed again in the learned potential, since phonons need a structure at rest in the forces that are used. Its volume went from 13.927 to 13.866 Å³ per atom, a change of −0.4%, and the furthest that an atom moved within the cell was 0.043 Å. The conventional cell is then a = 5.743, b = 5.747 and c = 26.204 Å, with α = 86.0°, β = 86.1° and γ = 74.9°.

The force constants come from moving each of the 60 atoms of the primitive cell by ±0.02 Å along three axes, in a supercell of 2700 atoms whose shortest repeat is 36.0 Å. On a mesh of 10×10×2 wave vectors, which avoids Γ, the frequencies reach 20.13 THz and average 8.40 THz. The lowest is 0.28 THz, so none is imaginary.

The mesh's modes are spread as follows, per atom of the crystal. Each mode is divided among the elements by their shares of its kinetic energy.

| Frequency (THz) | All | O | Mg | Zn | Cd | Ba |
| --- | --- | --- | --- | --- | --- | --- |
| 0.00 to 0.67 | 0.0020 | 0.0003 | 0.0001 | 0.0003 | 0.0008 | 0.0005 |
| 0.67 to 1.34 | 0.0183 | 0.0026 | 0.0006 | 0.0018 | 0.0082 | 0.0052 |
| 1.34 to 2.01 | 0.1240 | 0.0082 | 0.0016 | 0.0064 | 0.0330 | 0.0749 |
| 2.01 to 2.68 | 0.1668 | 0.0148 | 0.0030 | 0.0198 | 0.0561 | 0.0732 |
| 2.68 to 3.36 | 0.2760 | 0.0267 | 0.0061 | 0.0343 | 0.1482 | 0.0608 |
| 3.36 to 4.03 | 0.2128 | 0.0280 | 0.0082 | 0.0422 | 0.0905 | 0.0439 |
| 4.03 to 4.70 | 0.1632 | 0.0251 | 0.0076 | 0.0372 | 0.0762 | 0.0170 |
| 4.70 to 5.37 | 0.1720 | 0.0324 | 0.0090 | 0.0322 | 0.0862 | 0.0122 |
| 5.37 to 6.04 | 0.1642 | 0.0513 | 0.0106 | 0.0410 | 0.0535 | 0.0078 |
| 6.04 to 6.71 | 0.0885 | 0.0482 | 0.0082 | 0.0245 | 0.0060 | 0.0016 |
| 6.71 to 7.38 | 0.0728 | 0.0449 | 0.0152 | 0.0089 | 0.0029 | 0.0009 |
| 7.38 to 8.05 | 0.0623 | 0.0344 | 0.0193 | 0.0068 | 0.0014 | 0.0004 |
| 8.05 to 8.72 | 0.0895 | 0.0563 | 0.0223 | 0.0070 | 0.0037 | 0.0002 |
| 8.72 to 9.40 | 0.1205 | 0.0937 | 0.0161 | 0.0039 | 0.0067 | 0.0002 |
| 9.40 to 10.07 | 0.1312 | 0.1032 | 0.0177 | 0.0043 | 0.0057 | 0.0002 |
| 10.07 to 10.74 | 0.1210 | 0.0877 | 0.0241 | 0.0050 | 0.0041 | 0.0001 |
| 10.74 to 11.41 | 0.1102 | 0.0770 | 0.0258 | 0.0046 | 0.0027 | 0.0001 |
| 11.41 to 12.08 | 0.1080 | 0.0838 | 0.0187 | 0.0025 | 0.0029 | 0.0001 |
| 12.08 to 12.75 | 0.1007 | 0.0817 | 0.0138 | 0.0023 | 0.0028 | 0.0001 |
| 12.75 to 13.42 | 0.1122 | 0.0944 | 0.0122 | 0.0026 | 0.0029 | 0.0001 |
| 13.42 to 14.09 | 0.0673 | 0.0598 | 0.0048 | 0.0013 | 0.0014 | 0.0001 |
| 14.09 to 14.76 | 0.0815 | 0.0712 | 0.0072 | 0.0021 | 0.0009 | 0.0001 |
| 14.76 to 15.44 | 0.0758 | 0.0638 | 0.0092 | 0.0023 | 0.0005 | 0.0001 |
| 15.44 to 16.11 | 0.0965 | 0.0833 | 0.0103 | 0.0022 | 0.0006 | 0.0001 |
| 16.11 to 16.78 | 0.0922 | 0.0840 | 0.0058 | 0.0014 | 0.0009 | 0.0000 |
| 16.78 to 17.45 | 0.0875 | 0.0786 | 0.0067 | 0.0013 | 0.0008 | 0.0001 |
| 17.45 to 18.12 | 0.0430 | 0.0353 | 0.0065 | 0.0009 | 0.0003 | 0.0001 |
| 18.12 to 18.79 | 0.0197 | 0.0148 | 0.0042 | 0.0006 | 0.0001 | 0.0000 |
| 18.79 to 19.46 | 0.0120 | 0.0087 | 0.0028 | 0.0004 | 0.0000 | 0.0000 |
| 19.46 to 20.13 | 0.0083 | 0.0058 | 0.0022 | 0.0003 | 0.0000 | 0.0000 |

#### Heat capacity and entropy

With x = hν/kT, a mode adds k·x²eˣ/(eˣ − 1)² to the heat capacity, k[x/(eˣ − 1) − ln(1 − e⁻ˣ)] to the entropy, and hν/2 + kT ln(1 − e⁻ˣ) to the free energy. These are averaged over the mesh, and given per atom. The mean square frequency is 94.87 THz², which corresponds to a Debye temperature of (h/k)·√(5⟨ν²⟩/3) = 603 K.

| T (K) | Free energy (meV) | Energy (meV) | Entropy (k) | Cv (k) | Cv (J/(g K)) |
| --- | --- | --- | --- | --- | --- |
| 0 | 52.11 | 52.11 | 0.0000 | 0.0000 | 0.0000 |
| 30 | 52.05 | 52.27 | 0.0830 | 0.2277 | 0.0356 |
| 40 | 51.94 | 52.54 | 0.1721 | 0.4008 | 0.0627 |
| 50 | 51.75 | 52.96 | 0.2800 | 0.5712 | 0.0893 |
| 75 | 50.82 | 54.60 | 0.5850 | 0.9467 | 0.1480 |
| 100 | 49.22 | 56.99 | 0.9018 | 1.2627 | 0.1974 |
| 125 | 46.94 | 60.01 | 1.2135 | 1.5342 | 0.2399 |
| 150 | 44.00 | 63.57 | 1.5143 | 1.7648 | 0.2759 |
| 200 | 36.25 | 71.98 | 2.0733 | 2.1157 | 0.3308 |
| 250 | 26.22 | 81.64 | 2.5725 | 2.3518 | 0.3677 |
| 300 | 14.16 | 92.14 | 3.0163 | 2.5112 | 0.3926 |
| 350 | 0.30 | 103.21 | 3.4121 | 2.6213 | 0.4098 |
| 400 | −15.18 | 114.68 | 3.7676 | 2.6994 | 0.4220 |
| 450 | −32.12 | 126.44 | 4.0890 | 2.7564 | 0.4309 |
| 500 | −50.38 | 138.42 | 4.3817 | 2.7990 | 0.4376 |
| 600 | −90.42 | 162.81 | 4.8976 | 2.8569 | 0.4466 |
| 700 | −134.58 | 187.59 | 5.3409 | 2.8933 | 0.4523 |
| 800 | −182.31 | 212.63 | 5.7289 | 2.9175 | 0.4561 |
| 900 | −233.19 | 237.85 | 6.0736 | 2.9343 | 0.4587 |
| 1000 | −286.88 | 263.19 | 6.3834 | 2.9465 | 0.4606 |

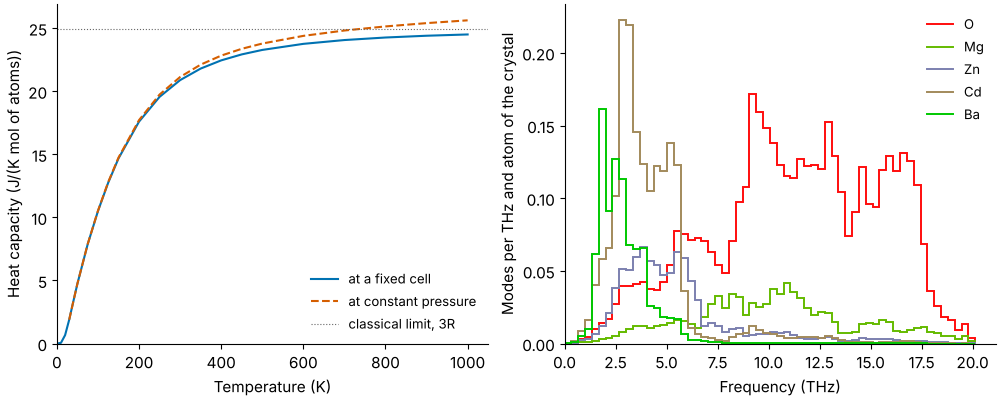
The lattice's heat capacity in F3 (left), and the density of the phonons from which it comes, divided among the elements by their shares of each mode's kinetic energy (right).

#### Stiffness

The cell was strained by ±0.6% in each of the six Voigt directions, with shears as engineering strains, and its atoms were relaxed each time. x, y and z are the Cartesian axes in which the conventional cell's unit vectors are a = (1.000, 0.000, 0.000), b = (0.260, 0.966, 0.000), c = (0.069, 0.053, 0.996). Stresses are in GPa, and positive in tension.

| Strain | xx | yy | zz | yz | xz | xy | Energy (meV/atom) | Largest shift (Å) |
| --- | --- | --- | --- | --- | --- | --- | --- | --- |
| +xx | 0.993 | 0.363 | 0.604 | 0.002 | 0.005 | −0.076 | 0.259 | 0.012 |
| −xx | −1.027 | −0.373 | −0.625 | −0.002 | −0.004 | 0.070 | 0.265 | 0.012 |
| +yy | 0.360 | 1.044 | 0.586 | 0.003 | 0.001 | −0.017 | 0.273 | 0.010 |
| −yy | −0.375 | −1.066 | −0.609 | −0.003 | −0.001 | 0.014 | 0.276 | 0.010 |
| +zz | 0.604 | 0.584 | 1.228 | 0.000 | −0.001 | 0.050 | 0.322 | 0.008 |
| −zz | −0.625 | −0.612 | −1.269 | 0.000 | 0.001 | −0.038 | 0.329 | 0.008 |
| +yz | 0.002 | 0.002 | −0.001 | 0.283 | 0.101 | 0.002 | 0.074 | 0.011 |
| −yz | −0.003 | −0.004 | −0.001 | −0.283 | −0.101 | −0.001 | 0.074 | 0.010 |
| +xz | 0.004 | 0.000 | −0.001 | 0.101 | 0.336 | 0.001 | 0.088 | 0.008 |
| −xz | −0.005 | −0.002 | 0.002 | −0.101 | −0.336 | 0.000 | 0.088 | 0.008 |
| +xy | −0.074 | −0.018 | 0.042 | 0.002 | 0.001 | 0.220 | 0.058 | 0.010 |
| −xy | 0.073 | 0.013 | −0.045 | −0.002 | −0.001 | −0.218 | 0.057 | 0.011 |

Each column of the stiffness is the difference between two such stresses over 0.012. So C₁₁ = (0.993 − (−1.027))/0.012 = 168.4 GPa. Making the matrix symmetric and giving it the relaxed structure's symmetry changes no entry by more than 0.1 GPa.

| C (GPa) | xx | yy | zz | yz | xz | xy |
| --- | --- | --- | --- | --- | --- | --- |
| xx | 168.4 | 61.3 | 102.4 | 0.4 | 0.7 | −12.2 |
| yy | 61.3 | 175.8 | 99.6 | 0.5 | 0.2 | −2.6 |
| zz | 102.4 | 99.6 | 208.1 | 0.0 | −0.2 | 7.3 |
| yz | 0.4 | 0.5 | 0.0 | 47.1 | 16.9 | 0.3 |
| xz | 0.7 | 0.2 | −0.2 | 16.9 | 56.0 | 0.2 |
| xy | −12.2 | −2.6 | 7.3 | 0.3 | 0.2 | 36.6 |

Its least eigenvalue is 32.3 GPa, so it resists every strain. Its inverse is the compliance S, and one over the sum of S's upper left nine entries is the static bulk modulus under even pressure, 113.7 GPa.

#### Grüneisen parameters

The force constants were calculated again in each of the twelve strained cells. A mode with eigenvector e and angular frequency ω then has γᵢ = −⟨e|∂D/∂εᵢ|e⟩/(2ω²) = −∂ln ω/∂εᵢ, where D is the dynamical matrix, and its volume parameter is the mean of γ along x, y and z. The optical modes at Γ are these. Modes within 0.005 THz share their mean. No separate long-range electric term is added to the phonons, so the splitting of longitudinal from transverse optical modes is missing at Γ and rough near it.

| Mode | THz | Mostly | γ xx | γ yy | γ zz | γ volume |
| --- | --- | --- | --- | --- | --- | --- |
| 4 | 0.75 | O 38% | 5.91 | 6.01 | −30.37 | −6.15 |
| 5 | 0.80 | O 33% | 2.87 | 3.15 | −18.77 | −4.25 |
| 6 | 1.01 | Cd 46% | 6.91 | 6.66 | −22.13 | −2.85 |
| 7 | 1.15 | Cd 46% | 0.85 | 0.90 | −0.80 | 0.32 |
| 8 | 1.25 | O 62% | 5.63 | 4.48 | −30.42 | −6.77 |
| 9 | 1.28 | Cd 27% | 0.70 | 0.56 | −0.66 | 0.20 |
| 10 | 1.44 | Cd 60% | 0.99 | 1.47 | −4.43 | −0.66 |
| 11 | 1.66 | Ba 87% | 8.96 | 7.44 | 0.17 | 5.52 |
| 12 | 1.67 | Ba 89% | 7.78 | 6.03 | −0.09 | 4.57 |
| 13 | 1.69 | Ba 89% | 8.88 | 7.31 | 0.07 | 5.42 |
| 14 | 1.77 | Ba 35% | 1.07 | 1.05 | −0.96 | 0.39 |
| 15 | 1.98 | Ba 77% | 2.96 | 3.71 | −0.16 | 2.17 |
| 16 | 2.03 | Cd 44% | 0.83 | 1.45 | 2.52 | 1.60 |
| 17 | 2.14 | Ba 52% | 6.33 | 5.82 | −0.19 | 3.99 |
| 18 | 2.22 | Ba 48% | 4.02 | 3.45 | 1.50 | 2.99 |
| 19 | 2.23 | Cd 46% | 0.65 | 1.75 | −0.24 | 0.72 |
| 20 | 2.26 | Cd 31% | 0.94 | 1.42 | 3.45 | 1.94 |
| 21 | 2.30 | Ba 58% | 5.68 | 6.42 | 1.72 | 4.61 |
| 22 | 2.50 | Ba 91% | 2.21 | 2.63 | 4.71 | 3.18 |
| 23 | 2.62 | Ba 46% | 2.54 | 2.69 | 0.73 | 1.99 |
| 24 | 2.65 | Ba 76% | 2.24 | 2.44 | 3.34 | 2.68 |
| 25 | 2.71 | Zn 46% | 1.40 | 1.97 | 1.23 | 1.54 |
| 26 | 2.74 | Ba 49% | 3.39 | 3.19 | 0.86 | 2.48 |
| 27 | 2.84 | Zn 52% | −0.18 | 1.01 | 0.99 | 0.61 |
| 28 | 2.89 | Zn 37% | 0.65 | 1.56 | 1.41 | 1.21 |
| 29 | 2.93 | Zn 51% | 1.20 | 1.25 | 1.06 | 1.17 |
| 30 | 3.01 | Cd 68% | −0.66 | −0.63 | 0.06 | −0.41 |
| 31 | 3.02 | Cd 77% | −0.05 | −0.23 | 0.01 | −0.09 |
| 32 | 3.07 | Zn 35% | −0.37 | −0.10 | 0.57 | 0.03 |
| 33 | 3.08 | Cd 92% | −0.44 | −0.72 | −0.51 | −0.56 |
| 34 | 3.16 | Cd 69% | 1.04 | 0.81 | 0.15 | 0.67 |
| 35 | 3.25 | Cd 81% | 2.33 | 2.05 | 0.36 | 1.58 |
| 36 | 3.29 | Cd 74% | 0.63 | 0.48 | 0.24 | 0.45 |
| 37 | 3.33 | Cd 77% | 1.70 | 1.49 | 0.43 | 1.21 |
| 38 | 3.37 | Cd 69% | 1.81 | 1.15 | −0.51 | 0.82 |
| 39 | 3.38 | Cd 83% | 1.20 | 1.10 | 0.28 | 0.86 |
| 40 | 3.39 | Cd 52% | 1.60 | 1.12 | 0.10 | 0.94 |
| 41 | 3.45 | O 48% | 1.64 | 1.78 | −1.80 | 0.54 |
| 42 | 3.47 | Cd 39% | 1.54 | 0.31 | −0.33 | 0.50 |
| 43 | 3.52 | Ba 72% | 0.99 | 1.19 | 1.92 | 1.37 |
| 44 | 3.56 | Cd 70% | 0.22 | 0.42 | 0.66 | 0.44 |
| 45 | 3.56 | Cd 89% | 1.71 | 1.27 | 0.80 | 1.26 |
| 46 | 3.77 | Zn 55% | −0.02 | 0.46 | 0.93 | 0.46 |
| 47 | 3.80 | Ba 70% | 4.73 | 4.73 | −0.89 | 2.86 |
| 48 | 3.82 | Cd 46% | 1.03 | 0.72 | 0.65 | 0.80 |
| 49 | 3.85 | Ba 72% | 3.73 | 3.92 | −0.54 | 2.37 |
| 50 | 3.88 | Cd 62% | 0.65 | 0.79 | 0.82 | 0.75 |
| 51 | 3.95 | Cd 36% | 1.31 | 1.24 | 0.70 | 1.08 |
| 52 | 4.00 | Ba 48% | 2.19 | 2.23 | 0.05 | 1.49 |
| 53 | 4.07 | Ba 46% | 1.05 | 1.50 | 2.15 | 1.57 |
| 54 | 4.12 | Cd 51% | 0.85 | 1.32 | 2.44 | 1.54 |
| 55 | 4.26 | Cd 50% | 0.75 | 0.99 | 1.13 | 0.96 |
| 56 | 4.32 | Cd 52% | 1.23 | 1.33 | 1.28 | 1.28 |
| 57 | 4.34 | Cd 66% | 1.83 | 1.59 | 0.40 | 1.27 |
| 58 | 4.42 | Cd 75% | 1.42 | 1.17 | 0.31 | 0.97 |
| 59 | 4.51 | Cd 67% | 0.95 | 0.68 | 0.24 | 0.62 |
| 60 | 4.54 | Cd 47% | 1.25 | 0.99 | 0.41 | 0.88 |
| 61 | 4.62 | Cd 94% | 0.54 | 0.73 | 2.65 | 1.31 |
| 62 | 4.83 | O 68% | 3.00 | 2.92 | 0.81 | 2.24 |
| 63 | 4.87 | Cd 95% | 0.50 | 0.72 | 2.84 | 1.35 |
| 64 | 4.92 | Cd 58% | 0.94 | 1.01 | 1.50 | 1.15 |
| 65 | 4.98 | O 73% | 3.57 | 2.63 | −1.30 | 1.63 |
| 66 | 5.04 | Zn 43% | 1.06 | 0.94 | 0.44 | 0.81 |
| 67 | 5.09 | O 71% | 3.38 | 3.06 | 0.87 | 2.44 |
| 68 | 5.18 | O 51% | 1.83 | 1.79 | 0.11 | 1.24 |
| 69 | 5.23 | O 75% | 3.33 | 2.70 | −0.96 | 1.69 |
| 70 | 5.27 | Cd 50% | 0.96 | 1.01 | 1.49 | 1.15 |
| 71 | 5.38 | Zn 32% | 1.42 | 1.08 | 0.32 | 0.94 |
| 72 | 5.42 | Cd 67% | 1.14 | 1.10 | 1.23 | 1.16 |
| 73 | 5.45 | Cd 88% | 1.94 | 1.31 | 0.45 | 1.23 |
| 74 | 5.52 | Cd 58% | 1.59 | 1.25 | 0.55 | 1.13 |
| 75 | 5.58 | Cd 73% | 1.74 | 1.18 | 0.58 | 1.16 |
| 76 | 5.66 | Cd 46% | 1.41 | 1.01 | 0.50 | 0.97 |
| 77 | 5.67 | Zn 56% | 1.11 | 0.67 | 0.61 | 0.80 |
| 78 | 5.72 | Zn 41% | 1.02 | 0.92 | 0.92 | 0.95 |
| 79 | 5.82 | Cd 63% | 1.50 | 1.17 | 0.58 | 1.08 |
| 80 | 5.93 | O 45% | 1.56 | 1.20 | 0.35 | 1.03 |
| 81 | 6.01 | Zn 46% | 1.16 | 1.17 | 0.90 | 1.08 |
| 82 | 6.08 | Zn 58% | 0.55 | 0.65 | 0.93 | 0.71 |
| 83 | 6.16 | Zn 47% | 0.73 | 0.85 | 0.78 | 0.79 |
| 84 | 6.36 | Zn 59% | 0.74 | 0.77 | 0.44 | 0.65 |
| 85 | 6.78 | O 78% | 0.77 | 1.08 | −1.48 | 0.13 |
| 86 | 6.79 | O 73% | 0.80 | 1.07 | −1.11 | 0.25 |
| 87 | 6.87 | O 67% | 0.82 | 0.97 | −0.85 | 0.31 |
| 88 | 7.01 | O 67% | 0.03 | 0.62 | 0.58 | 0.41 |
| 89 | 7.23 | O 70% | 1.27 | 0.05 | 1.12 | 0.81 |
| 90 | 7.33 | O 55% | −0.34 | 0.21 | 1.18 | 0.35 |
| 91 | 7.61 | O 49% | 1.08 | 0.96 | 1.28 | 1.11 |
| 92 | 7.71 | O 47% | 0.37 | 0.53 | 1.29 | 0.73 |
| 93 | 7.92 | O 47% | 0.86 | 0.47 | 1.18 | 0.84 |
| 94 | 7.97 | O 76% | 2.19 | 1.73 | 2.76 | 2.23 |
| 95 | 8.16 | O 89% | 0.25 | 1.16 | 4.25 | 1.89 |
| 96 | 8.21 | Mg 44% | 0.70 | 0.83 | 0.70 | 0.74 |
| 97 | 8.25 | O 99% | 2.80 | 2.48 | 3.35 | 2.88 |
| 98 | 8.32 | O 57% | 0.90 | 1.07 | 1.59 | 1.19 |
| 99 | 8.36 | O 89% | 0.32 | 1.24 | 4.17 | 1.91 |
| 100 | 8.49 | O 78% | −0.38 | 0.25 | 1.46 | 0.44 |
| 101 | 8.75 | Mg 46% | 0.27 | 1.10 | 1.99 | 1.12 |
| 102 | 8.93 | O 83% | −0.07 | 0.68 | 3.68 | 1.43 |
| 103 | 9.00 | O 61% | 0.18 | 1.05 | 2.34 | 1.19 |
| 104 | 9.14 | O 91% | 1.88 | 1.97 | 1.89 | 1.91 |
| 105 | 9.23 | Mg 52% | 0.76 | 0.80 | 1.73 | 1.10 |
| 106 | 9.35 | O 80% | −0.32 | 0.93 | 2.19 | 0.93 |
| 107 | 9.38 | O 95% | 0.86 | 1.55 | 2.44 | 1.61 |
| 108 | 9.54 | O 94% | 0.95 | 1.79 | 2.78 | 1.84 |
| 109 | 9.64 | O 86% | 1.61 | 1.96 | 2.10 | 1.89 |
| 110 | 9.65 | O 94% | 0.98 | 1.67 | 2.56 | 1.74 |
| 111 | 9.71 | O 89% | 1.45 | 1.50 | 2.25 | 1.73 |
| 112 | 9.82 | O 61% | 0.34 | 1.04 | 1.55 | 0.98 |
| 113 | 9.85 | O 94% | 0.93 | 1.70 | 2.46 | 1.70 |
| 114 | 10.08 | O 89% | 0.76 | 1.43 | 2.47 | 1.55 |
| 115 | 10.18 | O 55% | 0.53 | 0.97 | 1.99 | 1.16 |
| 116 | 10.28 | O 93% | 0.66 | 1.01 | 3.00 | 1.56 |
| 117 | 10.31 | O 47% | 0.69 | 1.11 | 1.59 | 1.13 |
| 118 | 10.41 | O 93% | 0.69 | 1.04 | 2.95 | 1.56 |
| 119 | 10.46 | O 71% | 0.81 | 1.36 | 2.10 | 1.42 |
| 120 | 10.53 | O 87% | 1.20 | 1.82 | 2.09 | 1.70 |
| 121 | 10.66 | O 92% | 0.25 | 0.64 | 3.14 | 1.34 |
| 122 | 10.80 | O 52% | 0.49 | 1.14 | 1.62 | 1.08 |
| 123 | 10.80 | O 82% | 0.49 | 1.14 | 1.62 | 1.08 |
| 124 | 10.91 | O 75% | 0.45 | 1.30 | 2.10 | 1.29 |
| 125 | 10.95 | O 60% | 0.84 | 1.01 | 1.66 | 1.17 |
| 126 | 10.99 | Mg 41% | 1.02 | 1.21 | 1.44 | 1.22 |
| 127 | 11.16 | O 91% | 4.44 | 2.62 | 0.27 | 2.44 |
| 128 | 11.19 | O 91% | 4.34 | 2.54 | 0.33 | 2.41 |
| 129 | 11.23 | O 65% | 1.22 | 1.16 | 1.47 | 1.28 |
| 130 | 11.31 | O 69% | 0.47 | 0.89 | 1.64 | 1.00 |
| 131 | 11.42 | O 64% | 1.33 | 1.14 | 1.32 | 1.26 |
| 132 | 11.81 | O 51% | −0.35 | 0.34 | 1.76 | 0.58 |
| 133 | 12.21 | O 85% | 1.13 | 1.49 | 1.45 | 1.36 |
| 134 | 12.44 | O 82% | 0.84 | 1.22 | 1.85 | 1.30 |
| 135 | 12.47 | O 67% | 0.77 | 0.79 | 2.28 | 1.28 |
| 136 | 12.84 | O 66% | 1.83 | 2.01 | 2.21 | 2.02 |
| 137 | 12.91 | Mg 47% | 0.16 | 0.42 | 1.71 | 0.76 |
| 138 | 12.96 | O 53% | 0.72 | 0.63 | 1.92 | 1.09 |
| 139 | 13.05 | O 92% | 0.93 | 1.14 | 2.52 | 1.53 |
| 140 | 13.08 | O 84% | 0.42 | 0.67 | 1.78 | 0.96 |
| 141 | 13.28 | O 76% | 1.33 | 1.58 | 2.41 | 1.77 |
| 142 | 13.38 | O 91% | 0.68 | 1.30 | 1.64 | 1.21 |
| 143 | 13.41 | O 83% | 1.03 | 1.36 | 2.04 | 1.48 |
| 144 | 13.46 | O 82% | 1.05 | 1.05 | 1.60 | 1.23 |
| 145 | 13.55 | O 72% | 1.16 | 1.14 | 1.73 | 1.34 |
| 146 | 13.64 | O 83% | 1.68 | 1.35 | 1.27 | 1.43 |
| 147 | 13.70 | O 96% | 3.09 | 1.84 | 0.26 | 1.73 |
| 148 | 13.76 | O 96% | 2.80 | 1.74 | 0.50 | 1.68 |
| 149 | 13.85 | O 94% | 0.59 | 0.61 | 1.14 | 0.78 |
| 150 | 14.32 | O 97% | 1.56 | 1.10 | 1.21 | 1.29 |
| 151 | 14.46 | O 82% | 1.64 | 1.88 | 2.01 | 1.84 |
| 152 | 14.49 | O 90% | 0.52 | 0.78 | 1.43 | 0.91 |
| 153 | 14.51 | O 98% | 1.62 | 1.18 | 1.13 | 1.31 |
| 154 | 14.59 | O 72% | 1.38 | 1.78 | 2.48 | 1.88 |
| 155 | 14.65 | O 83% | 1.59 | 1.60 | 2.33 | 1.84 |
| 156 | 14.78 | O 83% | 1.52 | 1.72 | 2.08 | 1.78 |
| 157 | 15.13 | O 81% | 1.62 | 1.78 | 2.26 | 1.88 |
| 158 | 15.16 | O 84% | 1.32 | 1.63 | 2.47 | 1.81 |
| 159 | 15.32 | O 78% | 1.47 | 1.67 | 2.65 | 1.93 |
| 160 | 15.43 | O 83% | 1.52 | 1.78 | 2.10 | 1.80 |
| 161 | 15.63 | O 85% | 1.41 | 1.52 | 1.93 | 1.62 |
| 162 | 15.76 | O 91% | 1.41 | 1.42 | 1.60 | 1.47 |
| 163 | 15.91 | O 82% | 1.31 | 1.61 | 1.86 | 1.59 |
| 164 | 16.05 | O 85% | 1.34 | 1.47 | 2.27 | 1.70 |
| 165 | 16.15 | O 98% | 1.26 | 1.14 | 2.94 | 1.78 |
| 166 | 16.18 | O 91% | 1.11 | 1.29 | 2.11 | 1.50 |
| 167 | 16.25 | O 82% | 1.58 | 1.69 | 2.57 | 1.95 |
| 168 | 16.57 | O 98% | 1.19 | 1.10 | 3.20 | 1.83 |
| 169 | 16.70 | O 91% | 1.03 | 1.08 | 2.35 | 1.49 |
| 170 | 16.72 | O 86% | 1.22 | 1.24 | 2.51 | 1.65 |
| 171 | 16.94 | O 91% | 1.02 | 1.08 | 2.02 | 1.37 |
| 172 | 17.01 | O 94% | 0.97 | 1.14 | 1.99 | 1.37 |
| 173 | 17.11 | O 92% | 0.96 | 1.05 | 1.51 | 1.17 |
| 174 | 17.28 | O 94% | 1.00 | 1.03 | 1.83 | 1.29 |
| 175 | 17.53 | O 93% | 0.87 | 1.01 | 2.65 | 1.51 |
| 176 | 17.60 | O 91% | 0.92 | 1.09 | 2.54 | 1.51 |
| 177 | 17.64 | O 74% | 1.34 | 1.45 | 2.48 | 1.75 |
| 178 | 18.07 | O 88% | 0.85 | 1.08 | 3.07 | 1.67 |
| 179 | 18.72 | O 77% | 0.94 | 1.23 | 1.35 | 1.17 |
| 180 | 19.95 | O 71% | 1.02 | 1.24 | 1.26 | 1.17 |

Over the whole mesh, with the branches numbered by frequency at each wave vector:

| Branch | Range (THz) | Mean γ | Its standard deviation | Heat capacity at 300 K (k) | Mostly |
| --- | --- | --- | --- | --- | --- |
| 1 | 0.28 to 1.69 | 1.69 | 1.35 | 0.996 | Ba 55% |
| 2 | 0.34 to 1.74 | 1.99 | 1.18 | 0.995 | Ba 58% |
| 3 | 0.69 to 1.81 | 1.88 | 1.34 | 0.995 | Ba 58% |
| 4 | 0.76 to 2.06 | 2.00 | 1.16 | 0.994 | Ba 55% |
| 5 | 0.88 to 2.10 | 1.58 | 1.55 | 0.994 | Ba 51% |
| 6 | 0.92 to 2.16 | 2.02 | 1.68 | 0.993 | Ba 56% |
| 7 | 1.13 to 2.25 | 1.93 | 1.42 | 0.992 | Ba 53% |
| 8 | 1.32 to 2.31 | 1.90 | 1.69 | 0.992 | Ba 54% |
| 9 | 1.39 to 2.35 | 2.28 | 1.32 | 0.991 | Ba 55% |
| 10 | 1.45 to 2.39 | 1.94 | 1.64 | 0.991 | Ba 51% |
| 11 | 1.66 to 2.48 | 1.60 | 1.27 | 0.990 | Ba 42% |
| 12 | 1.67 to 2.59 | 1.45 | 1.26 | 0.989 | Ba 43% |
| 13 | 1.69 to 2.63 | 1.28 | 0.95 | 0.989 | Ba 45% |
| 14 | 1.72 to 2.72 | 1.41 | 0.66 | 0.988 | Ba 45% |
| 15 | 1.81 to 2.73 | 1.28 | 0.66 | 0.987 | Ba 41% |
| 16 | 1.86 to 2.76 | 1.40 | 0.63 | 0.987 | Ba 40% |
| 17 | 2.13 to 2.77 | 1.66 | 0.79 | 0.986 | Ba 43% |
| 18 | 2.25 to 2.81 | 1.75 | 0.77 | 0.985 | Ba 39% |
| 19 | 2.26 to 2.86 | 1.73 | 0.65 | 0.985 | Ba 40% |
| 20 | 2.32 to 2.90 | 1.76 | 0.81 | 0.985 | Ba 42% |
| 21 | 2.49 to 2.92 | 1.57 | 0.58 | 0.984 | Cd 40% |
| 22 | 2.57 to 2.95 | 1.46 | 0.48 | 0.984 | Cd 45% |
| 23 | 2.64 to 2.99 | 1.41 | 0.58 | 0.983 | Cd 51% |
| 24 | 2.70 to 3.01 | 1.29 | 0.39 | 0.983 | Cd 49% |
| 25 | 2.74 to 3.04 | 1.10 | 0.46 | 0.982 | Cd 53% |
| 26 | 2.82 to 3.07 | 1.12 | 0.42 | 0.982 | Cd 54% |
| 27 | 2.87 to 3.10 | 1.10 | 0.49 | 0.981 | Cd 57% |
| 28 | 2.92 to 3.12 | 1.10 | 0.49 | 0.981 | Cd 58% |
| 29 | 2.95 to 3.18 | 1.09 | 0.47 | 0.980 | Cd 61% |
| 30 | 3.01 to 3.21 | 1.08 | 0.57 | 0.980 | Cd 55% |
| 31 | 3.02 to 3.23 | 1.01 | 0.52 | 0.979 | Cd 56% |
| 32 | 3.07 to 3.31 | 0.85 | 0.55 | 0.979 | Cd 55% |
| 33 | 3.08 to 3.37 | 1.02 | 0.38 | 0.978 | Cd 55% |
| 34 | 3.11 to 3.39 | 0.95 | 0.41 | 0.977 | Cd 53% |
| 35 | 3.17 to 3.42 | 1.07 | 0.36 | 0.977 | Cd 57% |
| 36 | 3.19 to 3.49 | 1.00 | 0.38 | 0.976 | Cd 51% |
| 37 | 3.22 to 3.52 | 0.96 | 0.34 | 0.975 | Cd 46% |
| 38 | 3.27 to 3.60 | 0.89 | 0.37 | 0.975 | Cd 44% |
| 39 | 3.34 to 3.67 | 0.80 | 0.33 | 0.974 | Cd 44% |
| 40 | 3.40 to 3.77 | 0.87 | 0.40 | 0.973 | Cd 46% |
| 41 | 3.45 to 3.83 | 0.90 | 0.31 | 0.972 | Cd 44% |
| 42 | 3.47 to 3.87 | 1.01 | 0.40 | 0.972 | Cd 45% |
| 43 | 3.50 to 3.92 | 0.90 | 0.33 | 0.971 | Cd 50% |
| 44 | 3.56 to 3.94 | 0.94 | 0.50 | 0.970 | Cd 45% |
| 45 | 3.62 to 4.03 | 0.97 | 0.42 | 0.969 | Cd 43% |
| 46 | 3.72 to 4.07 | 0.90 | 0.46 | 0.969 | Cd 42% |
| 47 | 3.77 to 4.12 | 0.92 | 0.44 | 0.968 | Cd 39% |
| 48 | 3.80 to 4.20 | 0.94 | 0.43 | 0.967 | Cd 36% |
| 49 | 3.82 to 4.25 | 0.98 | 0.42 | 0.965 | Cd 40% |
| 50 | 3.83 to 4.33 | 0.86 | 0.29 | 0.964 | Cd 42% |
| 51 | 3.91 to 4.38 | 0.90 | 0.27 | 0.963 | Cd 42% |
| 52 | 3.95 to 4.40 | 0.89 | 0.25 | 0.962 | Cd 43% |
| 53 | 4.02 to 4.48 | 0.91 | 0.25 | 0.961 | Cd 44% |
| 54 | 4.13 to 4.55 | 0.91 | 0.23 | 0.960 | Cd 46% |
| 55 | 4.20 to 4.62 | 0.88 | 0.24 | 0.958 | Cd 45% |
| 56 | 4.32 to 4.68 | 0.91 | 0.27 | 0.957 | Cd 46% |
| 57 | 4.39 to 4.75 | 0.99 | 0.24 | 0.956 | Cd 51% |
| 58 | 4.43 to 4.85 | 1.00 | 0.19 | 0.954 | Cd 51% |
| 59 | 4.50 to 4.92 | 1.02 | 0.19 | 0.953 | Cd 53% |
| 60 | 4.55 to 5.02 | 1.02 | 0.18 | 0.952 | Cd 52% |
| 61 | 4.61 to 5.11 | 0.97 | 0.20 | 0.951 | Cd 47% |
| 62 | 4.79 to 5.14 | 1.12 | 0.27 | 0.949 | Cd 47% |
| 63 | 4.87 to 5.28 | 1.16 | 0.21 | 0.947 | Cd 50% |
| 64 | 4.89 to 5.35 | 1.25 | 0.40 | 0.946 | Cd 49% |
| 65 | 4.96 to 5.43 | 1.26 | 0.36 | 0.945 | Cd 47% |
| 66 | 5.03 to 5.47 | 1.28 | 0.32 | 0.944 | Cd 52% |
| 67 | 5.13 to 5.50 | 1.37 | 0.37 | 0.943 | Cd 52% |
| 68 | 5.16 to 5.55 | 1.24 | 0.26 | 0.942 | Cd 52% |
| 69 | 5.19 to 5.56 | 1.19 | 0.28 | 0.941 | Cd 50% |
| 70 | 5.22 to 5.61 | 1.20 | 0.27 | 0.939 | Cd 49% |
| 71 | 5.36 to 5.65 | 1.31 | 0.22 | 0.938 | Cd 54% |
| 72 | 5.43 to 5.70 | 1.33 | 0.21 | 0.937 | Cd 46% |
| 73 | 5.45 to 5.79 | 1.25 | 0.37 | 0.936 | O 33% |
| 74 | 5.51 to 5.92 | 1.13 | 0.33 | 0.934 | O 32% |
| 75 | 5.57 to 6.00 | 1.30 | 0.35 | 0.932 | O 43% |
| 76 | 5.61 to 6.14 | 1.23 | 0.46 | 0.931 | O 39% |
| 77 | 5.67 to 6.32 | 1.22 | 0.44 | 0.929 | O 42% |
| 78 | 5.74 to 6.33 | 1.14 | 0.36 | 0.926 | O 38% |
| 79 | 5.81 to 6.43 | 1.30 | 0.32 | 0.924 | O 45% |
| 80 | 5.91 to 6.55 | 1.42 | 0.42 | 0.921 | O 58% |
| 81 | 6.00 to 6.66 | 1.19 | 0.31 | 0.918 | O 52% |
| 82 | 6.09 to 6.76 | 1.32 | 0.52 | 0.915 | O 53% |
| 83 | 6.18 to 6.99 | 1.22 | 0.46 | 0.912 | O 53% |
| 84 | 6.35 to 7.12 | 0.97 | 0.29 | 0.907 | O 54% |
| 85 | 6.45 to 7.24 | 0.94 | 0.47 | 0.904 | O 69% |
| 86 | 6.51 to 7.40 | 0.87 | 0.37 | 0.901 | O 69% |
| 87 | 6.71 to 7.62 | 0.85 | 0.23 | 0.897 | O 61% |
| 88 | 6.99 to 7.91 | 0.84 | 0.17 | 0.893 | O 59% |
| 89 | 7.25 to 8.04 | 0.85 | 0.15 | 0.888 | O 57% |
| 90 | 7.35 to 8.11 | 0.85 | 0.14 | 0.884 | O 53% |
| 91 | 7.64 to 8.17 | 0.83 | 0.15 | 0.877 | O 48% |
| 92 | 7.72 to 8.30 | 1.18 | 0.40 | 0.871 | O 54% |
| 93 | 7.90 to 8.53 | 1.40 | 0.42 | 0.867 | O 58% |
| 94 | 7.97 to 8.61 | 1.39 | 0.36 | 0.863 | O 61% |
| 95 | 8.19 to 8.73 | 1.39 | 0.43 | 0.859 | O 64% |
| 96 | 8.21 to 8.92 | 1.59 | 0.40 | 0.856 | O 73% |
| 97 | 8.35 to 8.97 | 1.58 | 0.38 | 0.852 | O 74% |
| 98 | 8.37 to 9.04 | 1.65 | 0.33 | 0.850 | O 78% |
| 99 | 8.41 to 9.14 | 1.50 | 0.40 | 0.847 | O 75% |
| 100 | 8.49 to 9.23 | 1.47 | 0.33 | 0.844 | O 74% |
| 101 | 8.74 to 9.29 | 1.53 | 0.26 | 0.840 | O 76% |
| 102 | 8.93 to 9.36 | 1.61 | 0.23 | 0.837 | O 80% |
| 103 | 9.07 to 9.43 | 1.56 | 0.29 | 0.835 | O 80% |
| 104 | 9.15 to 9.51 | 1.55 | 0.29 | 0.833 | O 79% |
| 105 | 9.21 to 9.55 | 1.50 | 0.29 | 0.831 | O 78% |
| 106 | 9.35 to 9.65 | 1.45 | 0.27 | 0.828 | O 77% |
| 107 | 9.41 to 9.73 | 1.45 | 0.30 | 0.825 | O 78% |
| 108 | 9.52 to 9.85 | 1.48 | 0.25 | 0.822 | O 81% |
| 109 | 9.53 to 9.95 | 1.39 | 0.27 | 0.819 | O 78% |
| 110 | 9.69 to 10.04 | 1.42 | 0.26 | 0.816 | O 81% |
| 111 | 9.76 to 10.09 | 1.40 | 0.27 | 0.813 | O 78% |
| 112 | 9.83 to 10.23 | 1.30 | 0.31 | 0.811 | O 73% |
| 113 | 9.91 to 10.30 | 1.37 | 0.20 | 0.808 | O 75% |
| 114 | 10.01 to 10.39 | 1.36 | 0.22 | 0.805 | O 71% |
| 115 | 10.07 to 10.52 | 1.32 | 0.19 | 0.801 | O 69% |
| 116 | 10.14 to 10.63 | 1.33 | 0.22 | 0.797 | O 71% |
| 117 | 10.23 to 10.71 | 1.31 | 0.22 | 0.794 | O 72% |
| 118 | 10.30 to 10.92 | 1.30 | 0.23 | 0.791 | O 71% |
| 119 | 10.34 to 11.01 | 1.32 | 0.21 | 0.788 | O 75% |
| 120 | 10.42 to 11.17 | 1.29 | 0.19 | 0.785 | O 71% |
| 121 | 10.60 to 11.36 | 1.29 | 0.21 | 0.781 | O 74% |
| 122 | 10.63 to 11.58 | 1.25 | 0.23 | 0.777 | O 73% |
| 123 | 10.77 to 11.69 | 1.24 | 0.22 | 0.774 | O 74% |
| 124 | 10.88 to 11.74 | 1.22 | 0.19 | 0.771 | O 72% |
| 125 | 10.95 to 11.85 | 1.22 | 0.19 | 0.768 | O 71% |
| 126 | 11.10 to 11.94 | 1.21 | 0.27 | 0.764 | O 70% |
| 127 | 11.17 to 12.05 | 1.23 | 0.28 | 0.761 | O 73% |
| 128 | 11.21 to 12.10 | 1.25 | 0.31 | 0.758 | O 75% |
| 129 | 11.24 to 12.15 | 1.27 | 0.26 | 0.755 | O 77% |
| 130 | 11.34 to 12.18 | 1.23 | 0.28 | 0.751 | O 76% |
| 131 | 11.44 to 12.26 | 1.27 | 0.22 | 0.748 | O 78% |
| 132 | 11.68 to 12.29 | 1.28 | 0.26 | 0.743 | O 78% |
| 133 | 11.89 to 12.40 | 1.32 | 0.24 | 0.738 | O 81% |
| 134 | 12.03 to 12.51 | 1.29 | 0.23 | 0.734 | O 81% |
| 135 | 12.13 to 12.67 | 1.27 | 0.23 | 0.730 | O 80% |
| 136 | 12.24 to 12.85 | 1.26 | 0.22 | 0.726 | O 80% |
| 137 | 12.32 to 12.91 | 1.23 | 0.23 | 0.721 | O 78% |
| 138 | 12.44 to 13.03 | 1.26 | 0.24 | 0.717 | O 78% |
| 139 | 12.56 to 13.05 | 1.28 | 0.21 | 0.715 | O 81% |
| 140 | 12.67 to 13.14 | 1.39 | 0.17 | 0.711 | O 86% |
| 141 | 12.69 to 13.26 | 1.41 | 0.20 | 0.708 | O 84% |
| 142 | 12.74 to 13.36 | 1.47 | 0.14 | 0.704 | O 86% |
| 143 | 12.78 to 13.40 | 1.43 | 0.15 | 0.700 | O 84% |
| 144 | 12.85 to 13.48 | 1.43 | 0.17 | 0.697 | O 86% |
| 145 | 13.04 to 13.60 | 1.51 | 0.11 | 0.692 | O 90% |
| 146 | 13.12 to 13.68 | 1.45 | 0.16 | 0.689 | O 89% |
| 147 | 13.20 to 13.91 | 1.45 | 0.15 | 0.684 | O 90% |
| 148 | 13.39 to 14.19 | 1.43 | 0.18 | 0.678 | O 90% |
| 149 | 13.75 to 14.30 | 1.46 | 0.24 | 0.670 | O 88% |
| 150 | 13.96 to 14.38 | 1.42 | 0.38 | 0.663 | O 87% |
| 151 | 14.13 to 14.52 | 1.62 | 0.24 | 0.656 | O 86% |
| 152 | 14.29 to 14.66 | 1.60 | 0.18 | 0.651 | O 87% |
| 153 | 14.41 to 14.72 | 1.50 | 0.21 | 0.648 | O 90% |
| 154 | 14.60 to 14.91 | 1.73 | 0.16 | 0.642 | O 83% |
| 155 | 14.66 to 15.04 | 1.63 | 0.13 | 0.637 | O 85% |
| 156 | 14.80 to 15.24 | 1.71 | 0.09 | 0.632 | O 83% |
| 157 | 15.00 to 15.32 | 1.64 | 0.13 | 0.627 | O 84% |
| 158 | 15.08 to 15.44 | 1.70 | 0.10 | 0.623 | O 84% |
| 159 | 15.35 to 15.56 | 1.64 | 0.11 | 0.615 | O 85% |
| 160 | 15.47 to 15.68 | 1.67 | 0.12 | 0.610 | O 85% |
| 161 | 15.62 to 15.82 | 1.65 | 0.11 | 0.606 | O 86% |
| 162 | 15.68 to 15.90 | 1.64 | 0.08 | 0.603 | O 87% |
| 163 | 15.75 to 16.02 | 1.64 | 0.11 | 0.599 | O 88% |
| 164 | 15.86 to 16.15 | 1.65 | 0.10 | 0.595 | O 88% |
| 165 | 15.99 to 16.28 | 1.64 | 0.08 | 0.590 | O 87% |
| 166 | 16.14 to 16.40 | 1.70 | 0.15 | 0.586 | O 91% |
| 167 | 16.24 to 16.47 | 1.63 | 0.12 | 0.581 | O 90% |
| 168 | 16.41 to 16.62 | 1.67 | 0.13 | 0.576 | O 92% |
| 169 | 16.53 to 16.76 | 1.61 | 0.12 | 0.572 | O 91% |
| 170 | 16.66 to 16.83 | 1.58 | 0.12 | 0.568 | O 92% |
| 171 | 16.78 to 17.02 | 1.56 | 0.13 | 0.563 | O 92% |
| 172 | 16.85 to 17.11 | 1.51 | 0.16 | 0.559 | O 91% |
| 173 | 17.01 to 17.22 | 1.46 | 0.14 | 0.555 | O 90% |
| 174 | 17.09 to 17.37 | 1.49 | 0.14 | 0.550 | O 90% |
| 175 | 17.25 to 17.54 | 1.48 | 0.12 | 0.545 | O 87% |
| 176 | 17.38 to 17.70 | 1.48 | 0.10 | 0.539 | O 84% |
| 177 | 17.51 to 18.19 | 1.34 | 0.12 | 0.531 | O 82% |
| 178 | 17.70 to 18.60 | 1.31 | 0.11 | 0.518 | O 77% |
| 179 | 17.86 to 19.55 | 1.18 | 0.07 | 0.499 | O 75% |
| 180 | 18.09 to 20.13 | 1.21 | 0.06 | 0.479 | O 72% |

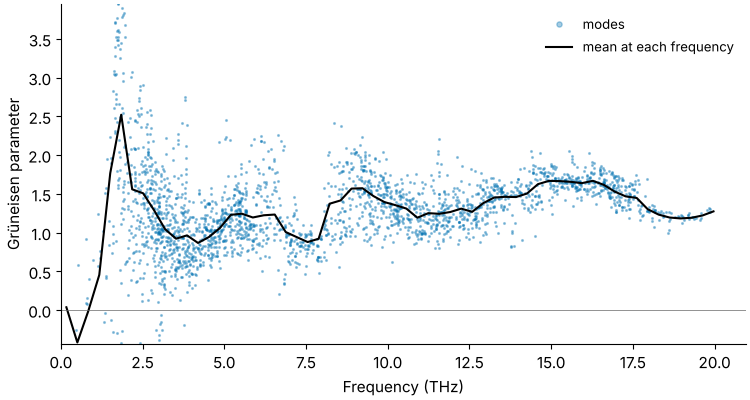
The volume Grüneisen parameters of 2,500 modes of F3 picked at random from the mesh, of which 25 lie outside the plot. A positive one softens as the crystal swells. Modes with a negative one hold 0.9% of the heat capacity at 300 K.

#### Expansion to first order

Warming at a fixed cell builds up a thermal pressure, positive in compression, whose slope with temperature is Σ c·γᵢ/V over the modes, where c is a mode's heat capacity. Letting the cell yield turns that into α = S·Σ c·γ/V. At 300 K, Cv = 2.5112 k per atom and V = 13.866 Å³ per atom, so Cv/V = 2.5005 MPa/K.

| Direction | γ, weighted by heat capacity | Thermal pressure's slope (MPa/K) | α (10⁻⁶/K) |
| --- | --- | --- | --- |
| xx | 1.332 | 3.331 | 13.71 |
| yy | 1.379 | 3.448 | 14.12 |
| zz | 1.212 | 3.031 | 1.16 |
| yz | 0.008 | 0.020 | 0.10 |
| xz | 0.010 | 0.024 | 0.19 |
| xy | −0.123 | −0.307 | −3.06 |

The first three add up to a volume coefficient of 29.0×10⁻⁶/K, and the shears are engineering strains. The tensor's principal values are 1.2, 12.4, 15.5×10⁻⁶/K. Zero-point motion alone swells the static cell by 0.66% in volume. The heat capacity at constant pressure adds T·V·α·C·α, which is 0.0298 k per atom at 300 K.

| T (K) | γ = αBV/Cv | α along a (10⁻⁶/K) | along b | along c | α volume | Volume over the static one (%) | Cp (J/(K mol of atoms)) |
| --- | --- | --- | --- | --- | --- | --- | --- |
| 30 | 1.795 | 3.13 | 3.22 | −2.15 | 3.58 | 0.663 | 1.894 |
| 40 | 1.657 | 4.85 | 4.94 | −3.08 | 5.82 | 0.668 | 3.334 |
| 50 | 1.574 | 6.38 | 6.47 | −3.85 | 7.87 | 0.675 | 4.753 |
| 75 | 1.467 | 9.24 | 9.28 | −4.94 | 12.16 | 0.700 | 7.885 |
| 100 | 1.412 | 10.90 | 10.87 | −4.85 | 15.61 | 0.735 | 10.526 |
| 125 | 1.378 | 11.86 | 11.75 | −4.10 | 18.51 | 0.778 | 12.802 |
| 150 | 1.358 | 12.45 | 12.27 | −3.11 | 20.98 | 0.827 | 14.741 |
| 200 | 1.335 | 13.13 | 12.85 | −1.22 | 24.73 | 0.942 | 17.712 |
| 250 | 1.324 | 13.49 | 13.15 | 0.23 | 27.27 | 1.072 | 19.737 |
| 300 | 1.319 | 13.71 | 13.32 | 1.27 | 28.99 | 1.213 | 21.127 |
| 350 | 1.315 | 13.85 | 13.44 | 2.01 | 30.19 | 1.362 | 22.108 |
| 400 | 1.313 | 13.94 | 13.51 | 2.54 | 31.03 | 1.515 | 22.822 |
| 450 | 1.312 | 14.01 | 13.57 | 2.93 | 31.65 | 1.671 | 23.361 |
| 500 | 1.311 | 14.06 | 13.61 | 3.23 | 32.12 | 1.831 | 23.778 |
| 600 | 1.309 | 14.12 | 13.66 | 3.64 | 32.75 | 2.156 | 24.386 |
| 700 | 1.308 | 14.17 | 13.69 | 3.89 | 33.14 | 2.485 | 24.812 |
| 800 | 1.308 | 14.19 | 13.72 | 4.07 | 33.40 | 2.818 | 25.135 |
| 900 | 1.307 | 14.21 | 13.73 | 4.19 | 33.59 | 3.153 | 25.397 |
| 1000 | 1.307 | 14.22 | 13.74 | 4.27 | 33.72 | 3.489 | 25.618 |

Under 30 K the mesh is too coarse for the few modes that count.

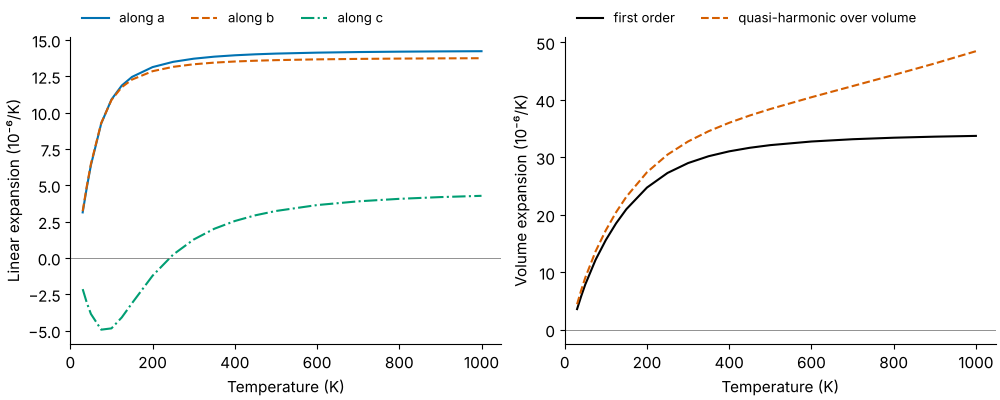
The coefficients of thermal expansion of F3, along the conventional cell's axes to first order (left) and of its volume (right). The quasi-harmonic curve ends where its least free energy leaves the volumes in the fit, or at 1,000 K.

#### The quasi-harmonic approximation over volume

At each of these volumes the cell's shape and the atoms were relaxed in the static potential, and the phonons were calculated again. Energies are in meV per atom, the static one being measured from the static minimum.

| Change (%) | Volume (Å³/atom) | Static energy | Static pressure (GPa) | Lowest mode (THz) | Mean (THz) | Phonons' free energy at 0 K | 300 K | 600 K | 900 K | In the fit |
| --- | --- | --- | --- | --- | --- | --- | --- | --- | --- | --- |
| −3.5 | 13.381 | 6.42 | 4.376 | 0.26 | 8.774 | 54.43 | 18.29 | −83.15 | −222.57 | yes |
| −2.0 | 13.589 | 2.04 | 2.400 | 0.23 | 8.612 | 53.43 | 16.54 | −86.22 | −227.06 | yes |
| −1.0 | 13.727 | 0.50 | 1.168 | 0.27 | 8.505 | 52.76 | 15.35 | −88.32 | −230.12 | yes |
| 0.0 | 13.866 | 0.00 | 0.000 | 0.28 | 8.399 | 52.11 | 14.16 | −90.42 | −233.19 | yes |
| 1.0 | 14.005 | 0.48 | −1.108 | 0.28 | 8.295 | 51.46 | 12.96 | −92.57 | −236.34 | yes |
| 2.0 | 14.143 | 1.90 | −2.156 | 0.27 | 8.191 | 50.82 | 11.72 | −94.79 | −239.60 | yes |
| 3.5 | 14.351 | 5.66 | −3.613 | 0.25 | 8.039 | 49.87 | 9.79 | −98.28 | −244.72 | yes |
| 5.0 | 14.559 | 11.20 | −4.892 | 0.21 | 7.905 | 49.04 | 8.03 | −101.48 | −249.43 | yes |
| 7.0 | 14.837 | 20.89 | −6.225 | 0.13 | 7.780 | 48.27 | 6.38 | −104.49 | −253.85 | no |
| 9.5 | 15.183 | 31.60 | −4.769 | 0.12 | 8.154 | 50.58 | 10.63 | −96.80 | −242.55 | no |

Modes that are imaginary or under 0.1 THz are left out of the sums, and take their entropy with them. So the fit uses the longest run of volumes round the static one in which a real lowest mode keeps a third of its frequency, the share that is left out changes by under 0.05%, the cell relaxed, and the results lie on smooth curves.

The static energy is fitted by a third-order Birch–Murnaghan curve, which gives the calculated pressures within 0.05 GPa, and the phonons' free energy by a parabola, which misses it at 300 K by at most 0.075 meV per atom. Their sum F is least at the equilibrium volume. There B = V·∂²F/∂V², α = (∂s/∂V)/B with s the entropy, and Cp = Cv + T·V·B·α².

| T (K) | Volume (Å³/atom) | B (GPa) | α volume (10⁻⁶/K) | The same to first order | Cp (J/(K mol of atoms)) |
| --- | --- | --- | --- | --- | --- |
| 0 | 13.9573 | 111.5 | 0.0 | 0.0 | 0.000 |
| 50 | 13.9597 | 111.1 | 9.1 | 7.9 | 4.818 |
| 75 | 13.9638 | 110.7 | 13.6 | 12.2 | 7.963 |
| 100 | 13.9691 | 110.3 | 17.3 | 15.6 | 10.618 |
| 125 | 13.9759 | 109.8 | 20.4 | 18.5 | 12.908 |
| 150 | 13.9835 | 109.2 | 23.1 | 21.0 | 14.858 |
| 200 | 14.0012 | 108.1 | 27.4 | 24.7 | 17.842 |
| 250 | 14.0215 | 106.8 | 30.5 | 27.3 | 19.873 |
| 300 | 14.0436 | 105.6 | 32.8 | 29.0 | 21.269 |
| 350 | 14.0675 | 104.3 | 34.5 | 30.2 | 22.258 |
| 400 | 14.0923 | 103.0 | 36.0 | 31.0 | 22.984 |
| 450 | 14.1182 | 101.6 | 37.3 | 31.7 | 23.538 |
| 500 | 14.1447 | 100.3 | 38.4 | 32.1 | 23.976 |
| 600 | 14.2007 | 97.6 | 40.5 | 32.7 | 24.637 |
| 700 | 14.2596 | 94.8 | 42.4 | 33.1 | 25.136 |
| 800 | 14.3218 | 91.9 | 44.3 | 33.4 | 25.554 |
| 900 | 14.3866 | 89.0 | 46.3 | 33.6 | 25.934 |
| 1000 | 14.4550 | 86.1 | 48.5 | 33.7 | 26.301 |

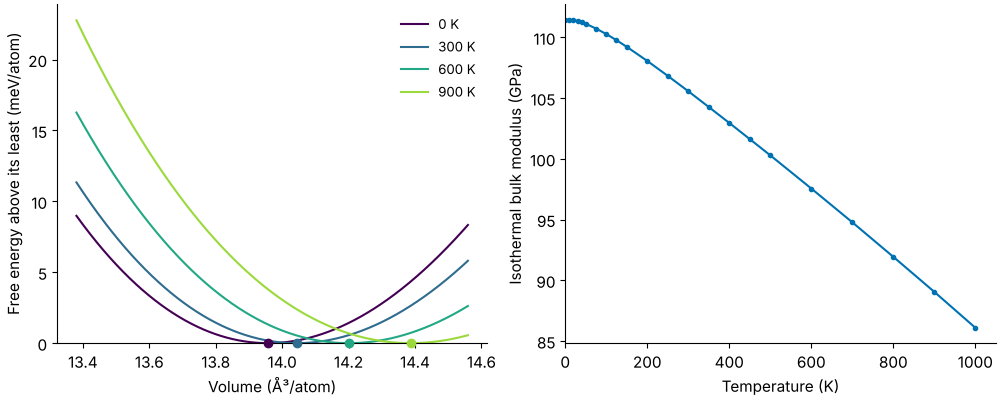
The fitted quasi-harmonic free energy of F3 against volume, each curve measured from its own lowest value, with a dot on each minimum that lies inside the range (left). The bulk modulus is the curvature at the minimum (right).

#### Error bars

The first-order calculation was repeated with a supercell of 1260 atoms, a mesh of 8×8×2 and strains of ±1.0%. Its lowest mode is 0.35 THz. At 300 K the two runs give the following.

| Run | α along a (10⁻⁶/K) | along b | along c | α volume | γ = αBV/Cv | Static B (GPa) | Cp (J/(K mol of atoms)) | Entropy (J/(K mol of atoms)) |
| --- | --- | --- | --- | --- | --- | --- | --- | --- |
| Main | 13.71 | 13.32 | 1.27 | 28.99 | 1.32 | 113.73 | 21.13 | 25.08 |
| Repeated | 13.90 | 13.40 | 1.05 | 28.99 | 1.32 | 113.76 | 21.13 | 25.08 |

The fit over volume was repeated without an outer volume.

| Fit | B (GPa) | α volume (10⁻⁶/K) |
| --- | --- | --- |
| All volumes | 105.56 | 32.75 |
| Without the smallest | 105.98 | 32.65 |
| Without the largest | 104.85 | 33.51 |

| Value | Source | Arithmetic | Change |
| --- | --- | --- | --- |
| Volume expansion, first order (10⁻⁶/K) | supercell, mesh and strain | 28.99 − 28.99 | 0.00 |
| Volume expansion, first order (10⁻⁶/K) | the two theories | 32.75 − 28.99 | 3.76 |
| Volume expansion, quasi-harmonic over volume (10⁻⁶/K) | the two theories | 28.99 − 32.75 | −3.76 |
| Volume expansion, quasi-harmonic over volume (10⁻⁶/K) | the fit's range | 33.51 − 32.75 | 0.76 |
| Grüneisen parameter, αBV/Cv | supercell, mesh and strain | 1.32 − 1.32 | 0.00 |
| Grüneisen parameter, αBV/Cv | the two theories | 3.76 × 0.0455, which is BV/Cv in 10⁶ K | 0.17 |
| Cp (J/(K mol of atoms)) | supercell, mesh and strain | 21.13 − 21.13 | 0.00 |
| Cp (J/(K mol of atoms)) | the expansion's bar | 2 × 3.76/28.99 × 0.25, which is Cp − Cv | 0.06 |
| Vibrational entropy (J/(K mol of atoms)) | supercell, mesh and strain | 25.08 − 25.08 | 0.00 |
| Static bulk modulus (GPa) | supercell, mesh and strain | 113.76 − 113.73 | 0.03 |
| Bulk modulus, quasi-harmonic over volume (GPa) | the fit's range | 104.85 − 105.56 | −0.71 |

A value's bar is the root of the sum of the squares of its changes, and at least one in the last place that is printed.

### The polymorph's values

| At 300 K | Value | Error bar | The bar covers |
| --- | --- | --- | --- |
| Volume expansion, first order (10⁻⁶/K) | 29.0 | ±3.8 | supercell, mesh and strain; the two theories |
| Volume expansion, quasi-harmonic over volume (10⁻⁶/K) | 32.8 | ±3.8 | the two theories; the fit's range |
| Grüneisen parameter, αBV/Cv | 1.32 | ±0.17 | supercell, mesh and strain; the two theories |
| Cp (J/(K mol of atoms)) | 21.13 | ±0.06 | supercell, mesh and strain; the expansion's bar |
| Vibrational entropy (J/(K mol of atoms)) | 25.08 | ±0.01 | supercell, mesh and strain |
| Static bulk modulus (GPa) | 113.7 | ±0.1 | supercell, mesh and strain |
| Bulk modulus, quasi-harmonic over volume (GPa) | 105.6 | ±0.7 | the fit's range |
| Cp (J/(g K)) | 0.397 | ±0.001 | supercell, mesh and strain; the expansion's bar |
| Debye temperature of the hot limit, from the mean square frequency (K) | 603 | not calculated | nothing |

The linear expansion of F3 at 300 K, to first order and in 10⁻⁶/K, is:

| Run | Along a | Along b | Along c | Least principal value | Middle | Greatest |
| --- | --- | --- | --- | --- | --- | --- |
| Main | 13.7 | 13.3 | 1.3 | 1.2 | 12.4 | 15.5 |
| Repeated with other settings | 13.9 | 13.4 | 1.0 | 0.9 | 12.6 | 15.5 |

As a test, six supercells were drawn from the harmonic phonons' own distribution of displacements, with zero-point motion. This is the rms force that the harmonic constants miss in them, as a share of the whole, at the first of 100, 300 and 600 K where it passes 40%. The test's supercell is smaller than the phonons', and has harmonic constants of its own. A large share need not shift an element's mean frequency much.

| T (K) | All atoms of F3 | O | Mg | Zn | Cd | Ba |
| --- | --- | --- | --- | --- | --- | --- |
| 600 | 38% | 38% | 35% | 38% | 37% | 50% |

No bar covers anharmonicity beyond the quasi-harmonic level or the functional's error. For Ba in F3 50% of the rms force isn't harmonic at 600 K, so that element's motion is rough from there. No separate long-range electric term is added to the phonons, so the splitting of longitudinal from transverse optical modes is missing at Γ and rough near it. Values above room temperature assume that the phase survives.

## Thermal conductivity of the lattice of polymorph F3

The phonons here are calculated in the learned interatomic potential that was used for the structure search.

Phonons carry heat in two ways. Each mode travels as a particle until it is scattered, which gives κ = Σ c·v·v·τ/V from its heat capacity c, group velocity v and lifetime τ. Where branches lie closer together than their widths, heat also passes between them like a wave. That second part, the coherence, comes from the terms of the Green–Kubo formula that join two different branches at one wave vector, each weighted by a Lorentzian of their difference in frequency with the sum of their widths. It is negligible in simple crystals, but its share grows with temperature, and it can dominate in large or soft cells. Both need the modes' widths, and so the cubic part of the energy.

Polymorph F3's values are those of ordering F3-1 (P1, 60 atoms) alone. It stands for 97% of the weight at 300 K, which is its own and that of any other orderings that weren't calculated and are assigned to it. It is periodic, so disorder among the sites isn't included.

### Polymorph F3

The structure (60 atoms in the primitive cell) is at rest in the potential, and its harmonic constants come from a supercell of 2700 atoms.

#### How anharmonic it is

Six supercells were drawn at each temperature from the harmonic phonons' own distribution of displacements, with zero-point motion and without modes under 0.3 THz. The measure is the rms of the force that the harmonic constants miss, over the rms of the whole force. The test's supercell is smaller than the phonons', and has harmonic constants of its own. Perturbation theory is taken here to be rough where that passes 0.4.

| T (K) | All atoms | O | Mg | Zn | Cd | Ba |
| --- | --- | --- | --- | --- | --- | --- |
| 100 | 0.201 | 0.185 | 0.217 | 0.237 | 0.220 | 0.211 |
| 300 | 0.269 | 0.260 | 0.247 | 0.299 | 0.279 | 0.293 |
| 600 | 0.382 | 0.375 | 0.349 | 0.376 | 0.373 | 0.502 |

#### Third-order force constants

Each atom of the primitive cell was moved by ±0.03 Å along each axis, together with each atom within 5.32 Å of it, in a supercell of 360 atoms. That took 93,744 supercells. From the force F on a third atom, Φ = −[F(+,+) − F(+,−) − F(−,+) + F(−,−)]/(4h²), where h is the step. The constants were kept for the 55,608 ordered sets of three atoms, the first in the primitive cell, that all lie within that range of one another. They should not depend on the order of the three, and averaging over the orders changed them by 0.77%. They should also sum to zero over any one atom, since moving the whole crystal costs nothing. The cut-off breaks that rule slightly, and restoring it changed them by 0.94%.

#### Widths

A mode decays into two others, or merges with one, at a rate given by the golden rule, and its width is that rate over 2π. The sum runs over a mesh of 108 wave vectors, of which 56 are distinct, with tetrahedra for the conservation of energy. Natural isotopes add a width that doesn't depend on temperature. Widths here are full widths in THz, and a lifetime is τ = 1/(2π × width). These are the optical modes at Γ. The rule fails for a mode that is wider than its frequency, and overstates the isotopes' width in a flat branch. No separate long-range electric term is added to the phonons, so the splitting of longitudinal from transverse optical modes is missing at Γ and rough near it.

| Mode | THz | Width at 100 K | 300 K | 600 K | From isotopes | Lifetime at 300 K (ps) |
| --- | --- | --- | --- | --- | --- | --- |
| 4 | 0.75 | 0.0624 | 0.2155 | 0.4371 | 0.0000 | 0.739 |
| 5 | 0.80 | 0.0462 | 0.1590 | 0.3227 | 0.0000 | 1.00 |
| 6 | 1.01 | 0.0656 | 0.2230 | 0.4517 | 0.0000 | 0.714 |
| 7 | 1.15 | 0.0017 | 0.0064 | 0.0133 | 0.0000 | 24.6 |
| 8 | 1.25 | 0.1593 | 0.5479 | 1.1108 | 0.0000 | 0.290 |
| 9 | 1.28 | 0.0020 | 0.0071 | 0.0145 | 0.0000 | 22.4 |
| 10 | 1.44 | 0.0328 | 0.1156 | 0.2356 | 0.0001 | 1.38 |
| 11 | 1.66 | 0.0178 | 0.0651 | 0.1335 | 0.0002 | 2.44 |
| 12 | 1.67 | 0.0165 | 0.0622 | 0.1280 | 0.0006 | 2.53 |
| 13 | 1.69 | 0.0142 | 0.0529 | 0.1089 | 0.0004 | 2.99 |
| 14 | 1.77 | 0.0152 | 0.0570 | 0.1175 | 0.0001 | 2.79 |
| 15 | 1.98 | 0.0105 | 0.0394 | 0.0809 | 0.0002 | 4.02 |
| 16 | 2.03 | 0.0174 | 0.0569 | 0.1158 | 0.0001 | 2.79 |
| 17 | 2.14 | 0.0462 | 0.1691 | 0.3470 | 0.0001 | 0.941 |
| 18 | 2.22 | 0.0181 | 0.0706 | 0.1466 | 0.0002 | 2.25 |
| 19 | 2.23 | 0.0077 | 0.0314 | 0.0655 | 0.0002 | 5.04 |
| 20 | 2.26 | 0.0079 | 0.0306 | 0.0643 | 0.0002 | 5.16 |
| 21 | 2.30 | 0.0242 | 0.0939 | 0.1948 | 0.0002 | 1.69 |
| 22 | 2.50 | 0.0088 | 0.0384 | 0.0810 | 0.0006 | 4.09 |
| 23 | 2.62 | 0.0158 | 0.0607 | 0.1254 | 0.0005 | 2.60 |
| 24 | 2.65 | 0.0120 | 0.0523 | 0.1106 | 0.0007 | 3.00 |
| 25 | 2.71 | 0.0104 | 0.0562 | 0.1244 | 0.0011 | 2.78 |
| 26 | 2.74 | 0.0218 | 0.0836 | 0.1727 | 0.0006 | 1.89 |
| 27 | 2.84 | 0.0148 | 0.0748 | 0.1627 | 0.0010 | 2.10 |
| 28 | 2.89 | 0.0137 | 0.0652 | 0.1404 | 0.0010 | 2.41 |
| 29 | 2.93 | 0.0181 | 0.0908 | 0.1969 | 0.0024 | 1.71 |
| 30 | 3.01 | 0.0147 | 0.0663 | 0.1411 | 0.0024 | 2.32 |
| 31 | 3.02 | 0.0141 | 0.0581 | 0.1218 | 0.0027 | 2.62 |
| 32 | 3.07 | 0.0129 | 0.0725 | 0.1604 | 0.0017 | 2.14 |
| 33 | 3.08 | 0.0133 | 0.0565 | 0.1190 | 0.0024 | 2.70 |
| 34 | 3.16 | 0.0112 | 0.0658 | 0.1471 | 0.0015 | 2.36 |
| 35 | 3.25 | 0.0231 | 0.1048 | 0.2258 | 0.0018 | 1.49 |
| 36 | 3.29 | 0.0102 | 0.0484 | 0.1048 | 0.0031 | 3.09 |
| 37 | 3.33 | 0.0142 | 0.0739 | 0.1622 | 0.0014 | 2.11 |
| 38 | 3.37 | 0.0250 | 0.1144 | 0.2452 | 0.0012 | 1.38 |
| 39 | 3.38 | 0.0105 | 0.0673 | 0.1514 | 0.0019 | 2.30 |
| 40 | 3.39 | 0.0124 | 0.0721 | 0.1612 | 0.0011 | 2.17 |
| 41 | 3.45 | 0.0487 | 0.1902 | 0.3945 | 0.0005 | 0.835 |
| 42 | 3.47 | 0.0189 | 0.0937 | 0.2035 | 0.0008 | 1.68 |
| 43 | 3.52 | 0.0084 | 0.0336 | 0.0706 | 0.0007 | 4.64 |
| 44 | 3.56 | 0.0107 | 0.0441 | 0.0927 | 0.0017 | 3.48 |
| 45 | 3.56 | 0.0098 | 0.0672 | 0.1540 | 0.0016 | 2.31 |
| 46 | 3.77 | 0.0174 | 0.0925 | 0.2022 | 0.0025 | 1.68 |
| 47 | 3.80 | 0.0972 | 0.3381 | 0.6906 | 0.0009 | 0.470 |
| 48 | 3.82 | 0.0193 | 0.0865 | 0.1850 | 0.0023 | 1.79 |
| 49 | 3.85 | 0.1065 | 0.3832 | 0.7843 | 0.0011 | 0.414 |
| 50 | 3.88 | 0.0178 | 0.0699 | 0.1470 | 0.0027 | 2.19 |
| 51 | 3.95 | 0.0264 | 0.1119 | 0.2371 | 0.0018 | 1.40 |
| 52 | 4.00 | 0.0451 | 0.1727 | 0.3578 | 0.0014 | 0.914 |
| 53 | 4.07 | 0.0153 | 0.0526 | 0.1084 | 0.0010 | 2.97 |
| 54 | 4.12 | 0.0234 | 0.0871 | 0.1845 | 0.0018 | 1.79 |
| 55 | 4.26 | 0.0252 | 0.0972 | 0.2038 | 0.0016 | 1.61 |
| 56 | 4.32 | 0.0245 | 0.0876 | 0.1812 | 0.0014 | 1.79 |
| 57 | 4.34 | 0.0457 | 0.1573 | 0.3213 | 0.0012 | 1.00 |
| 58 | 4.42 | 0.0320 | 0.1146 | 0.2355 | 0.0013 | 1.37 |
| 59 | 4.51 | 0.0246 | 0.0976 | 0.2043 | 0.0017 | 1.60 |
| 60 | 4.54 | 0.0126 | 0.0666 | 0.1484 | 0.0033 | 2.28 |
| 61 | 4.62 | 0.0397 | 0.1450 | 0.3068 | 0.0022 | 1.08 |
| 62 | 4.83 | 0.1706 | 0.5159 | 1.0379 | 0.0014 | 0.308 |
| 63 | 4.87 | 0.0428 | 0.1456 | 0.3032 | 0.0036 | 1.07 |
| 64 | 4.92 | 0.0426 | 0.1454 | 0.3025 | 0.0031 | 1.07 |
| 65 | 4.98 | 0.1201 | 0.3781 | 0.7624 | 0.0007 | 0.420 |
| 66 | 5.04 | 0.0308 | 0.1115 | 0.2327 | 0.0033 | 1.39 |
| 67 | 5.09 | 0.1751 | 0.5266 | 1.0581 | 0.0005 | 0.302 |
| 68 | 5.18 | 0.1018 | 0.3682 | 0.7586 | 0.0026 | 0.429 |
| 69 | 5.23 | 0.1045 | 0.3433 | 0.6965 | 0.0016 | 0.461 |
| 70 | 5.27 | 0.0379 | 0.1314 | 0.2744 | 0.0025 | 1.19 |
| 71 | 5.38 | 0.0561 | 0.2036 | 0.4219 | 0.0040 | 0.767 |
| 72 | 5.42 | 0.0470 | 0.1726 | 0.3634 | 0.0056 | 0.893 |
| 73 | 5.45 | 0.0423 | 0.1766 | 0.3797 | 0.0033 | 0.884 |
| 74 | 5.52 | 0.0382 | 0.1408 | 0.2958 | 0.0047 | 1.09 |
| 75 | 5.58 | 0.0493 | 0.1792 | 0.3736 | 0.0032 | 0.872 |
| 76 | 5.66 | 0.0322 | 0.1144 | 0.2372 | 0.0038 | 1.35 |
| 77 | 5.67 | 0.0263 | 0.1014 | 0.2133 | 0.0081 | 1.45 |
| 78 | 5.72 | 0.0298 | 0.1134 | 0.2387 | 0.0047 | 1.35 |
| 79 | 5.82 | 0.0347 | 0.1172 | 0.2420 | 0.0022 | 1.33 |
| 80 | 5.93 | 0.1205 | 0.3719 | 0.7532 | 0.0013 | 0.426 |
| 81 | 6.01 | 0.0354 | 0.1271 | 0.2654 | 0.0056 | 1.20 |
| 82 | 6.08 | 0.0371 | 0.1407 | 0.2960 | 0.0048 | 1.09 |
| 83 | 6.16 | 0.0613 | 0.2134 | 0.4419 | 0.0042 | 0.731 |
| 84 | 6.36 | 0.1061 | 0.3784 | 0.7819 | 0.0033 | 0.417 |
| 85 | 6.78 | 0.0849 | 0.2381 | 0.4754 | 0.0008 | 0.666 |
| 86 | 6.79 | 0.0750 | 0.2174 | 0.4369 | 0.0010 | 0.729 |
| 87 | 6.87 | 0.0738 | 0.2183 | 0.4405 | 0.0019 | 0.723 |
| 88 | 7.01 | 0.1128 | 0.4106 | 0.8522 | 0.0012 | 0.387 |
| 89 | 7.23 | 0.2112 | 0.7510 | 1.5508 | 0.0013 | 0.212 |
| 90 | 7.33 | 0.1097 | 0.4036 | 0.8425 | 0.0027 | 0.392 |
| 91 | 7.61 | 0.0887 | 0.3602 | 0.7575 | 0.0073 | 0.433 |
| 92 | 7.71 | 0.1404 | 0.5153 | 1.0723 | 0.0020 | 0.308 |
| 93 | 7.92 | 0.1051 | 0.3780 | 0.7847 | 0.0029 | 0.418 |
| 94 | 7.97 | 0.1216 | 0.5141 | 1.0847 | 0.0033 | 0.308 |
| 95 | 8.16 | 0.1131 | 0.3758 | 0.7674 | 0.0002 | 0.423 |
| 96 | 8.21 | 0.0581 | 0.2054 | 0.4272 | 0.0067 | 0.750 |
| 97 | 8.25 | 0.1992 | 0.8196 | 1.7220 | 0.0004 | 0.194 |
| 98 | 8.32 | 0.0871 | 0.3376 | 0.7075 | 0.0047 | 0.465 |
| 99 | 8.36 | 0.0955 | 0.3159 | 0.6453 | 0.0005 | 0.503 |
| 100 | 8.49 | 0.1751 | 0.5789 | 1.1899 | 0.0027 | 0.274 |
| 101 | 8.75 | 0.0810 | 0.2962 | 0.6178 | 0.0050 | 0.528 |
| 102 | 8.93 | 0.1196 | 0.3963 | 0.8117 | 0.0015 | 0.400 |
| 103 | 9.00 | 0.1062 | 0.3977 | 0.8309 | 0.0034 | 0.397 |
| 104 | 9.14 | 0.1325 | 0.5208 | 1.0905 | 0.0015 | 0.305 |
| 105 | 9.23 | 0.0759 | 0.2700 | 0.5606 | 0.0121 | 0.564 |
| 106 | 9.35 | 0.1372 | 0.4919 | 1.0256 | 0.0022 | 0.322 |
| 107 | 9.38 | 0.0932 | 0.2989 | 0.6082 | 0.0023 | 0.528 |
| 108 | 9.54 | 0.0905 | 0.3040 | 0.6217 | 0.0022 | 0.520 |
| 109 | 9.64 | 0.1003 | 0.3583 | 0.7423 | 0.0012 | 0.443 |
| 110 | 9.65 | 0.1151 | 0.3593 | 0.7288 | 0.0009 | 0.442 |
| 111 | 9.71 | 0.1072 | 0.3939 | 0.8178 | 0.0011 | 0.403 |
| 112 | 9.82 | 0.1055 | 0.3442 | 0.7082 | 0.0062 | 0.454 |
| 113 | 9.85 | 0.0973 | 0.3098 | 0.6309 | 0.0024 | 0.510 |
| 114 | 10.08 | 0.0721 | 0.2463 | 0.5064 | 0.0032 | 0.638 |
| 115 | 10.18 | 0.0758 | 0.2650 | 0.5496 | 0.0147 | 0.569 |
| 116 | 10.28 | 0.0621 | 0.1876 | 0.3785 | 0.0015 | 0.842 |
| 117 | 10.31 | 0.0637 | 0.2094 | 0.4323 | 0.0167 | 0.704 |
| 118 | 10.41 | 0.0755 | 0.2277 | 0.4599 | 0.0016 | 0.694 |
| 119 | 10.46 | 0.1059 | 0.3129 | 0.6324 | 0.0061 | 0.499 |
| 120 | 10.53 | 0.1020 | 0.2884 | 0.5775 | 0.0019 | 0.548 |
| 121 | 10.66 | 0.0715 | 0.2347 | 0.4801 | 0.0015 | 0.674 |
| 122 | 10.80 | 0.0989 | 0.2773 | 0.5577 | 0.0208 | 0.534 |
| 123 | 10.80 | 0.1351 | 0.3596 | 0.7145 | 0.0059 | 0.435 |
| 124 | 10.91 | 0.1332 | 0.3755 | 0.7558 | 0.0083 | 0.415 |
| 125 | 10.95 | 0.1526 | 0.4508 | 0.9153 | 0.0130 | 0.343 |
| 126 | 10.99 | 0.0982 | 0.2818 | 0.5694 | 0.0115 | 0.543 |
| 127 | 11.16 | 0.3564 | 1.1192 | 2.2789 | 0.0008 | 0.142 |
| 128 | 11.19 | 0.3426 | 0.9964 | 2.0092 | 0.0009 | 0.160 |
| 129 | 11.23 | 0.1682 | 0.5218 | 1.0659 | 0.0078 | 0.300 |
| 130 | 11.31 | 0.1387 | 0.4072 | 0.8252 | 0.0070 | 0.384 |
| 131 | 11.42 | 0.1789 | 0.5291 | 1.0725 | 0.0071 | 0.297 |
| 132 | 11.81 | 0.1177 | 0.3143 | 0.6281 | 0.0107 | 0.490 |
| 133 | 12.21 | 0.2265 | 0.5562 | 1.0913 | 0.0023 | 0.285 |
| 134 | 12.44 | 0.2492 | 0.6046 | 1.1835 | 0.0035 | 0.262 |
| 135 | 12.47 | 0.1998 | 0.4970 | 0.9791 | 0.0062 | 0.316 |
| 136 | 12.84 | 0.2108 | 0.5180 | 1.0183 | 0.0051 | 0.304 |
| 137 | 12.91 | 0.2097 | 0.4833 | 0.9399 | 0.0099 | 0.323 |
| 138 | 12.96 | 0.1536 | 0.3831 | 0.7550 | 0.0071 | 0.408 |
| 139 | 13.05 | 0.2636 | 0.6309 | 1.2336 | 0.0023 | 0.251 |
| 140 | 13.08 | 0.2177 | 0.5255 | 1.0296 | 0.0038 | 0.301 |
| 141 | 13.28 | 0.2024 | 0.4942 | 0.9695 | 0.0047 | 0.319 |
| 142 | 13.38 | 0.3196 | 0.6975 | 1.3361 | 0.0003 | 0.228 |
| 143 | 13.41 | 0.1903 | 0.4441 | 0.8630 | 0.0019 | 0.357 |
| 144 | 13.46 | 0.2404 | 0.5584 | 1.0857 | 0.0043 | 0.283 |
| 145 | 13.55 | 0.2074 | 0.5012 | 0.9824 | 0.0071 | 0.313 |
| 146 | 13.64 | 0.2876 | 0.6563 | 1.2713 | 0.0035 | 0.241 |
| 147 | 13.70 | 0.5789 | 1.2041 | 2.2941 | 0.0015 | 0.132 |
| 148 | 13.76 | 0.3997 | 0.8616 | 1.6529 | 0.0009 | 0.185 |
| 149 | 13.85 | 0.2988 | 0.6729 | 1.3012 | 0.0012 | 0.236 |
| 150 | 14.32 | 0.2681 | 0.5703 | 1.0869 | 0.0017 | 0.278 |
| 151 | 14.46 | 0.1357 | 0.3146 | 0.6117 | 0.0026 | 0.502 |
| 152 | 14.49 | 0.1777 | 0.4012 | 0.7761 | 0.0029 | 0.394 |
| 153 | 14.51 | 0.3125 | 0.6589 | 1.2523 | 0.0100 | 0.238 |
| 154 | 14.59 | 0.1293 | 0.3066 | 0.5989 | 0.0083 | 0.505 |
| 155 | 14.65 | 0.1557 | 0.3458 | 0.6666 | 0.0056 | 0.453 |
| 156 | 14.78 | 0.1401 | 0.3097 | 0.5959 | 0.0065 | 0.503 |
| 157 | 15.13 | 0.1255 | 0.2847 | 0.5512 | 0.0105 | 0.539 |
| 158 | 15.16 | 0.1831 | 0.4369 | 0.8526 | 0.0050 | 0.360 |
| 159 | 15.32 | 0.1424 | 0.3213 | 0.6212 | 0.0037 | 0.490 |
| 160 | 15.43 | 0.1574 | 0.3435 | 0.6593 | 0.0149 | 0.444 |
| 161 | 15.63 | 0.1657 | 0.3490 | 0.6643 | 0.0081 | 0.446 |
| 162 | 15.76 | 0.2175 | 0.4509 | 0.8544 | 0.0046 | 0.349 |
| 163 | 15.91 | 0.1425 | 0.2922 | 0.5531 | 0.0150 | 0.518 |
| 164 | 16.05 | 0.1820 | 0.3732 | 0.7058 | 0.0102 | 0.415 |
| 165 | 16.15 | 0.3144 | 0.6186 | 1.1576 | 0.0061 | 0.255 |
| 166 | 16.18 | 0.1794 | 0.3591 | 0.6753 | 0.0022 | 0.440 |
| 167 | 16.25 | 0.1559 | 0.3078 | 0.5782 | 0.0069 | 0.506 |
| 168 | 16.57 | 0.3280 | 0.6334 | 1.1800 | 0.0070 | 0.249 |
| 169 | 16.70 | 0.1535 | 0.2975 | 0.5557 | 0.0026 | 0.530 |
| 170 | 16.72 | 0.1512 | 0.2901 | 0.5408 | 0.0120 | 0.527 |
| 171 | 16.94 | 0.1942 | 0.3687 | 0.6853 | 0.0063 | 0.424 |
| 172 | 17.01 | 0.2032 | 0.3880 | 0.7225 | 0.0058 | 0.404 |
| 173 | 17.11 | 0.2407 | 0.4452 | 0.8230 | 0.0060 | 0.353 |
| 174 | 17.28 | 0.1889 | 0.3594 | 0.6676 | 0.0057 | 0.436 |
| 175 | 17.53 | 0.2898 | 0.5380 | 0.9937 | 0.0031 | 0.294 |
| 176 | 17.60 | 0.2324 | 0.4418 | 0.8198 | 0.0079 | 0.354 |
| 177 | 17.64 | 0.0966 | 0.1849 | 0.3438 | 0.0165 | 0.790 |
| 178 | 18.07 | 0.3195 | 0.5995 | 1.1081 | 0.0013 | 0.265 |
| 179 | 18.72 | 0.2432 | 0.4581 | 0.8458 | 0.0018 | 0.346 |
| 180 | 19.95 | 0.2513 | 0.4641 | 0.8502 | 0.0001 | 0.343 |

Over the whole mesh at 300 K, with the branches numbered by frequency and the means weighted by heat capacity:

| Branch | Mean THz | Heat capacity (kJ/(m³ K)) | Mean speed (km/s) | Mean width (THz) | Particle conductivity (mW/(m K)) |
| --- | --- | --- | --- | --- | --- |
| 1 | 1.36 | 16.4 | 1.219 | 0.0504 | 111.7 |
| 2 | 1.45 | 16.4 | 1.326 | 0.0481 | 290.3 |
| 3 | 1.54 | 16.4 | 0.957 | 0.0643 | 64.2 |
| 4 | 1.62 | 16.5 | 1.271 | 0.0620 | 62.1 |
| 5 | 1.70 | 16.5 | 1.022 | 0.0746 | 39.1 |
| 6 | 1.79 | 16.5 | 1.106 | 0.0745 | 36.9 |
| 7 | 1.87 | 16.5 | 1.003 | 0.0641 | 32.7 |
| 8 | 1.94 | 16.5 | 0.981 | 0.0693 | 31.7 |
| 9 | 1.98 | 16.5 | 0.812 | 0.0969 | 10.6 |
| 10 | 2.04 | 16.4 | 1.254 | 0.0556 | 72.0 |
| 11 | 2.14 | 16.4 | 1.116 | 0.0804 | 35.7 |
| 12 | 2.23 | 16.4 | 1.146 | 0.0973 | 32.3 |
| 13 | 2.31 | 16.4 | 0.978 | 0.0523 | 20.9 |
| 14 | 2.39 | 16.4 | 1.057 | 0.0596 | 29.6 |
| 15 | 2.45 | 16.4 | 0.926 | 0.0687 | 16.5 |
| 16 | 2.49 | 16.4 | 0.938 | 0.0605 | 18.5 |
| 17 | 2.56 | 16.4 | 0.654 | 0.0735 | 11.4 |
| 18 | 2.62 | 16.4 | 0.614 | 0.0713 | 8.3 |
| 19 | 2.65 | 16.3 | 0.662 | 0.0945 | 8.5 |
| 20 | 2.70 | 16.3 | 0.683 | 0.0762 | 13.9 |
| 21 | 2.74 | 16.3 | 0.632 | 0.0663 | 7.9 |
| 22 | 2.79 | 16.3 | 0.516 | 0.0684 | 5.9 |
| 23 | 2.82 | 16.3 | 0.472 | 0.0715 | 4.2 |
| 24 | 2.86 | 16.3 | 0.544 | 0.0656 | 5.4 |
| 25 | 2.91 | 16.3 | 0.562 | 0.0670 | 6.8 |
| 26 | 2.95 | 16.3 | 0.647 | 0.0687 | 7.2 |
| 27 | 2.99 | 16.3 | 0.368 | 0.0688 | 2.1 |
| 28 | 3.03 | 16.3 | 0.448 | 0.0667 | 4.0 |
| 29 | 3.07 | 16.3 | 0.435 | 0.0705 | 3.2 |
| 30 | 3.11 | 16.3 | 0.409 | 0.1100 | 2.3 |
| 31 | 3.15 | 16.2 | 0.539 | 0.0819 | 5.1 |
| 32 | 3.18 | 16.2 | 0.633 | 0.0770 | 6.5 |
| 33 | 3.23 | 16.2 | 0.608 | 0.1277 | 3.5 |
| 34 | 3.28 | 16.2 | 0.544 | 0.0865 | 4.4 |
| 35 | 3.33 | 16.2 | 0.491 | 0.0950 | 2.8 |
| 36 | 3.36 | 16.2 | 0.570 | 0.1029 | 4.7 |
| 37 | 3.42 | 16.2 | 0.582 | 0.0993 | 3.6 |
| 38 | 3.48 | 16.2 | 0.807 | 0.0987 | 9.6 |
| 39 | 3.53 | 16.2 | 0.550 | 0.1572 | 3.0 |
| 40 | 3.58 | 16.1 | 0.835 | 0.1584 | 6.1 |
| 41 | 3.62 | 16.1 | 0.669 | 0.1059 | 5.4 |
| 42 | 3.67 | 16.1 | 0.622 | 0.1682 | 4.0 |
| 43 | 3.72 | 16.1 | 0.608 | 0.1323 | 4.1 |
| 44 | 3.77 | 16.1 | 0.613 | 0.0984 | 5.5 |
| 45 | 3.82 | 16.1 | 0.470 | 0.1212 | 2.7 |
| 46 | 3.87 | 16.1 | 0.491 | 0.1142 | 3.2 |
| 47 | 3.94 | 16.1 | 0.654 | 0.1152 | 5.6 |
| 48 | 4.00 | 16.0 | 0.542 | 0.1152 | 3.7 |
| 49 | 4.06 | 16.0 | 0.634 | 0.1298 | 5.1 |
| 50 | 4.12 | 16.0 | 0.666 | 0.1422 | 4.1 |
| 51 | 4.19 | 16.0 | 0.673 | 0.1510 | 3.6 |
| 52 | 4.26 | 16.0 | 0.674 | 0.1723 | 3.2 |
| 53 | 4.33 | 15.9 | 0.637 | 0.1414 | 3.3 |
| 54 | 4.40 | 15.9 | 0.779 | 0.1608 | 5.6 |
| 55 | 4.47 | 15.9 | 0.880 | 0.1888 | 5.1 |
| 56 | 4.55 | 15.9 | 0.765 | 0.1403 | 5.0 |
| 57 | 4.61 | 15.9 | 0.714 | 0.1351 | 4.6 |
| 58 | 4.69 | 15.8 | 0.731 | 0.1502 | 4.4 |
| 59 | 4.75 | 15.8 | 0.646 | 0.1479 | 3.7 |
| 60 | 4.81 | 15.8 | 0.839 | 0.1788 | 4.3 |
| 61 | 4.90 | 15.8 | 0.885 | 0.2122 | 4.3 |
| 62 | 4.97 | 15.7 | 0.584 | 0.1816 | 2.3 |
| 63 | 5.04 | 15.7 | 0.867 | 0.1924 | 4.1 |
| 64 | 5.10 | 15.7 | 0.571 | 0.2003 | 1.9 |
| 65 | 5.15 | 15.7 | 0.578 | 0.2005 | 2.1 |
| 66 | 5.22 | 15.7 | 0.620 | 0.2018 | 2.1 |
| 67 | 5.26 | 15.6 | 0.585 | 0.2274 | 1.7 |
| 68 | 5.32 | 15.6 | 0.568 | 0.1800 | 2.6 |
| 69 | 5.38 | 15.6 | 0.557 | 0.1969 | 2.2 |
| 70 | 5.43 | 15.6 | 0.551 | 0.2266 | 1.6 |
| 71 | 5.49 | 15.6 | 0.504 | 0.2003 | 1.5 |
| 72 | 5.55 | 15.5 | 0.419 | 0.2106 | 1.3 |
| 73 | 5.60 | 15.5 | 0.563 | 0.2774 | 1.2 |
| 74 | 5.67 | 15.5 | 0.484 | 0.2200 | 1.1 |
| 75 | 5.76 | 15.5 | 0.534 | 0.2591 | 1.3 |
| 76 | 5.83 | 15.4 | 0.601 | 0.2745 | 1.5 |
| 77 | 5.92 | 15.4 | 0.601 | 0.2887 | 1.7 |
| 78 | 6.02 | 15.4 | 0.740 | 0.2843 | 2.2 |
| 79 | 6.12 | 15.3 | 0.696 | 0.3093 | 2.1 |
| 80 | 6.23 | 15.3 | 0.812 | 0.3923 | 2.1 |
| 81 | 6.34 | 15.2 | 0.822 | 0.3364 | 2.8 |
| 82 | 6.45 | 15.2 | 0.788 | 0.3376 | 2.6 |
| 83 | 6.61 | 15.1 | 0.739 | 0.2974 | 2.1 |
| 84 | 6.79 | 15.1 | 1.326 | 0.3735 | 4.9 |
| 85 | 6.92 | 15.0 | 0.884 | 0.3291 | 3.1 |
| 86 | 7.03 | 14.9 | 1.177 | 0.4205 | 3.0 |
| 87 | 7.18 | 14.9 | 0.878 | 0.3653 | 2.2 |
| 88 | 7.32 | 14.8 | 0.685 | 0.3255 | 1.7 |
| 89 | 7.51 | 14.7 | 0.643 | 0.3812 | 1.3 |
| 90 | 7.65 | 14.7 | 0.588 | 0.3516 | 1.1 |
| 91 | 7.89 | 14.6 | 0.476 | 0.3251 | 0.8 |
| 92 | 8.11 | 14.5 | 0.612 | 0.4146 | 1.1 |
| 93 | 8.23 | 14.4 | 0.677 | 0.4093 | 1.1 |
| 94 | 8.36 | 14.3 | 0.817 | 0.4330 | 1.5 |
| 95 | 8.51 | 14.3 | 0.777 | 0.4200 | 1.6 |
| 96 | 8.61 | 14.2 | 0.939 | 0.4151 | 2.0 |
| 97 | 8.72 | 14.1 | 0.918 | 0.4344 | 1.8 |
| 98 | 8.81 | 14.1 | 0.724 | 0.4131 | 1.2 |
| 99 | 8.89 | 14.1 | 1.139 | 0.3951 | 3.0 |
| 100 | 9.01 | 14.0 | 0.664 | 0.3846 | 1.2 |
| 101 | 9.12 | 13.9 | 0.661 | 0.3836 | 1.3 |
| 102 | 9.20 | 13.9 | 0.549 | 0.3882 | 0.9 |
| 103 | 9.28 | 13.9 | 0.726 | 0.4090 | 1.7 |
| 104 | 9.34 | 13.8 | 0.609 | 0.3758 | 1.0 |
| 105 | 9.41 | 13.8 | 0.580 | 0.3749 | 0.8 |
| 106 | 9.50 | 13.7 | 0.460 | 0.3656 | 0.6 |
| 107 | 9.58 | 13.7 | 0.677 | 0.3501 | 2.2 |
| 108 | 9.68 | 13.6 | 1.210 | 0.3625 | 5.6 |
| 109 | 9.77 | 13.6 | 0.681 | 0.3544 | 1.6 |
| 110 | 9.86 | 13.5 | 0.640 | 0.3578 | 1.1 |
| 111 | 9.95 | 13.5 | 0.710 | 0.3393 | 1.7 |
| 112 | 10.03 | 13.5 | 0.566 | 0.3439 | 0.9 |
| 113 | 10.11 | 13.4 | 1.009 | 0.3431 | 4.3 |
| 114 | 10.21 | 13.4 | 0.732 | 0.3186 | 2.1 |
| 115 | 10.31 | 13.3 | 0.911 | 0.3379 | 2.7 |
| 116 | 10.42 | 13.2 | 0.669 | 0.3382 | 1.4 |
| 117 | 10.51 | 13.2 | 0.742 | 0.3317 | 2.0 |
| 118 | 10.62 | 13.1 | 0.854 | 0.3377 | 2.4 |
| 119 | 10.69 | 13.1 | 1.140 | 0.3644 | 3.7 |
| 120 | 10.79 | 13.0 | 0.900 | 0.3496 | 2.3 |
| 121 | 10.90 | 13.0 | 0.879 | 0.3805 | 1.9 |
| 122 | 11.00 | 12.9 | 1.090 | 0.4063 | 2.4 |
| 123 | 11.09 | 12.9 | 1.125 | 0.4383 | 2.6 |
| 124 | 11.20 | 12.8 | 1.040 | 0.4423 | 2.1 |
| 125 | 11.28 | 12.7 | 1.015 | 0.4721 | 1.8 |
| 126 | 11.37 | 12.7 | 0.824 | 0.4713 | 1.3 |
| 127 | 11.47 | 12.6 | 0.710 | 0.5441 | 0.8 |
| 128 | 11.54 | 12.6 | 0.734 | 0.5746 | 0.8 |
| 129 | 11.63 | 12.5 | 0.813 | 0.5563 | 1.1 |
| 130 | 11.74 | 12.5 | 0.880 | 0.5817 | 1.2 |
| 131 | 11.84 | 12.4 | 0.799 | 0.5460 | 1.6 |
| 132 | 11.97 | 12.3 | 0.788 | 0.5786 | 1.2 |
| 133 | 12.11 | 12.3 | 0.717 | 0.5839 | 0.8 |
| 134 | 12.22 | 12.2 | 0.648 | 0.5843 | 0.6 |
| 135 | 12.33 | 12.1 | 0.722 | 0.5933 | 0.7 |
| 136 | 12.45 | 12.0 | 0.723 | 0.5697 | 0.8 |
| 137 | 12.57 | 12.0 | 0.730 | 0.5611 | 0.7 |
| 138 | 12.68 | 11.9 | 0.645 | 0.5672 | 0.6 |
| 139 | 12.76 | 11.9 | 0.523 | 0.5778 | 0.4 |
| 140 | 12.86 | 11.8 | 0.574 | 0.6168 | 0.4 |
| 141 | 12.95 | 11.7 | 0.575 | 0.5958 | 0.5 |
| 142 | 13.05 | 11.7 | 0.584 | 0.5740 | 0.5 |
| 143 | 13.16 | 11.6 | 0.549 | 0.5542 | 0.4 |
| 144 | 13.23 | 11.6 | 0.632 | 0.5573 | 0.6 |
| 145 | 13.37 | 11.5 | 0.597 | 0.5721 | 0.5 |
| 146 | 13.47 | 11.4 | 0.528 | 0.5760 | 0.5 |
| 147 | 13.58 | 11.4 | 0.801 | 0.6253 | 0.9 |
| 148 | 13.76 | 11.2 | 0.976 | 0.6218 | 1.2 |
| 149 | 13.98 | 11.1 | 0.865 | 0.5424 | 1.1 |
| 150 | 14.17 | 11.0 | 0.645 | 0.4928 | 0.7 |
| 151 | 14.34 | 10.9 | 0.612 | 0.4569 | 0.6 |
| 152 | 14.49 | 10.8 | 0.462 | 0.5069 | 0.3 |
| 153 | 14.58 | 10.7 | 0.371 | 0.5440 | 0.2 |
| 154 | 14.72 | 10.7 | 0.363 | 0.4068 | 0.2 |
| 155 | 14.88 | 10.6 | 0.430 | 0.4325 | 0.3 |
| 156 | 15.01 | 10.5 | 0.469 | 0.3860 | 0.5 |
| 157 | 15.13 | 10.4 | 0.435 | 0.3884 | 0.4 |
| 158 | 15.25 | 10.3 | 0.454 | 0.3693 | 0.4 |
| 159 | 15.45 | 10.2 | 0.368 | 0.3944 | 0.4 |
| 160 | 15.61 | 10.1 | 0.270 | 0.3667 | 0.1 |
| 161 | 15.70 | 10.1 | 0.386 | 0.4046 | 0.3 |
| 162 | 15.79 | 10.0 | 0.365 | 0.4025 | 0.3 |
| 163 | 15.89 | 9.9 | 0.390 | 0.3733 | 0.5 |
| 164 | 16.00 | 9.9 | 0.415 | 0.4108 | 0.3 |
| 165 | 16.13 | 9.8 | 0.369 | 0.4138 | 0.2 |
| 166 | 16.26 | 9.7 | 0.529 | 0.3837 | 0.5 |
| 167 | 16.39 | 9.6 | 0.484 | 0.3843 | 0.5 |
| 168 | 16.51 | 9.6 | 0.441 | 0.4206 | 0.3 |
| 169 | 16.63 | 9.5 | 0.402 | 0.3763 | 0.3 |
| 170 | 16.74 | 9.4 | 0.435 | 0.4366 | 0.3 |
| 171 | 16.88 | 9.3 | 0.422 | 0.4149 | 0.3 |
| 172 | 16.99 | 9.3 | 0.426 | 0.4016 | 0.3 |
| 173 | 17.11 | 9.2 | 0.420 | 0.3883 | 0.3 |
| 174 | 17.23 | 9.1 | 0.373 | 0.4027 | 0.3 |
| 175 | 17.38 | 9.0 | 0.407 | 0.3683 | 0.3 |
| 176 | 17.54 | 8.9 | 0.464 | 0.3789 | 0.4 |
| 177 | 17.76 | 8.8 | 0.809 | 0.3290 | 1.3 |
| 178 | 18.13 | 8.6 | 1.219 | 0.3610 | 2.3 |
| 179 | 18.67 | 8.3 | 1.642 | 0.3986 | 3.9 |
| 180 | 19.24 | 7.9 | 1.842 | 0.4077 | 4.5 |

The heat capacity comes to 2.50 MJ/(m³ K), and the last column to 1.30 W/(m K). The mean mode moves at 0.71 km/s and has a width of 0.28 THz, against a mean spacing between branches of 20.13/180 = 0.11 THz. Weighted by the particle conductivity, the median speed is 1.96 km/s, the median lifetime 4.9 ps and the median mean free path 9.7 nm.

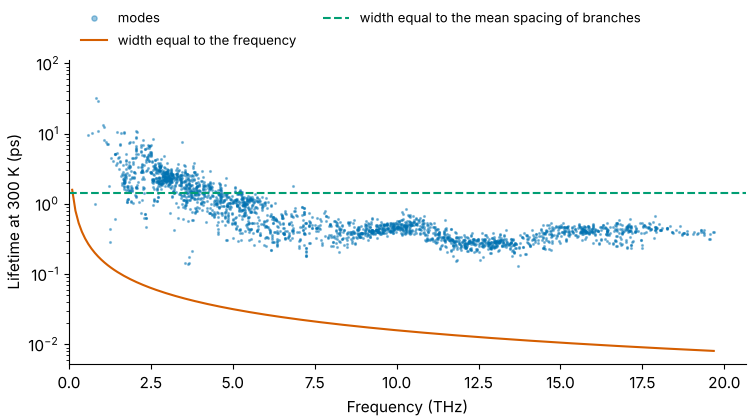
The lifetimes at 300 K of 2,500 modes of F3, picked at random from the mesh's distinct wave vectors. Modes below the dashed line overlap their neighbours, as do some above it where branches crowd. Below the solid line a mode would hardly oscillate, and none of those drawn lies there.

#### The conductivity

Conductivities are in W/(m K). x, y and z are the Cartesian axes in which the conventional cell's unit vectors are a = (1.000, 0.000, 0.000), b = (0.260, 0.966, 0.000), c = (0.069, 0.053, 0.996).

| T (K) | xx | yy | zz | yz | xz | xy | Mean as particles | Mean between branches | Mean in total | Width ÷ frequency, capped at 100%, mean by heat capacity |
| --- | --- | --- | --- | --- | --- | --- | --- | --- | --- | --- |
| 50 | 12.612 | 12.866 | 7.648 | 0.031 | −0.265 | −0.681 | 10.893 | 0.149 | 11.042 | 0.3% |
| 100 | 5.746 | 5.753 | 2.951 | −0.001 | −0.103 | −0.149 | 4.353 | 0.464 | 4.817 | 1.0% |
| 150 | 4.121 | 4.035 | 1.996 | −0.002 | −0.063 | 0.019 | 2.718 | 0.666 | 3.384 | 1.7% |
| 200 | 3.399 | 3.279 | 1.629 | 0.000 | −0.044 | 0.081 | 1.987 | 0.782 | 2.769 | 2.4% |
| 300 | 2.683 | 2.549 | 1.331 | 0.003 | −0.027 | 0.112 | 1.304 | 0.884 | 2.188 | 3.6% |
| 400 | 2.298 | 2.169 | 1.203 | 0.004 | −0.019 | 0.112 | 0.975 | 0.915 | 1.890 | 4.9% |
| 500 | 2.047 | 1.927 | 1.129 | 0.004 | −0.014 | 0.107 | 0.779 | 0.922 | 1.701 | 6.1% |
| 600 | 1.869 | 1.758 | 1.081 | 0.004 | −0.011 | 0.102 | 0.649 | 0.920 | 1.569 | 7.3% |
| 750 | 1.679 | 1.578 | 1.032 | 0.004 | −0.008 | 0.093 | 0.520 | 0.910 | 1.430 | 9.2% |
| 900 | 1.544 | 1.452 | 0.998 | 0.003 | −0.006 | 0.087 | 0.433 | 0.898 | 1.331 | 11.0% |

At 300 K the principal values are 1.33, 2.49 and 2.75, and the terms between branches give 40% of the mean. From 300 to 600 K the mean goes as T to the power −0.48, where particles with a classical heat capacity would give −1. The value at 50 K hangs on few modes, and is the least sure.

With the heat capacity C, the mean conductivity gives the diffusivity κ/C, which sets how fast a change of temperature spreads, and the effusivity √(κC), which sets how much heat a surface takes up.

| T (K) | κ (W/(m K)) | C (MJ/(m³ K)) | Diffusivity (mm²/s) | Effusivity (W √s/(m² K)) |
| --- | --- | --- | --- | --- |
| 100 | 4.82 | 1.26 | 3.83 | 2460 |
| 300 | 2.19 | 2.50 | 0.875 | 2340 |
| 600 | 1.57 | 2.84 | 0.552 | 2110 |

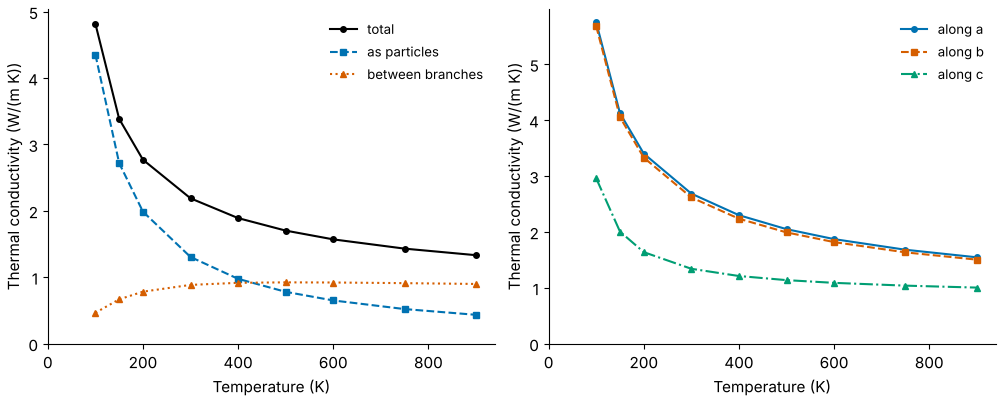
The lattice's thermal conductivity of F3, from the first run (on a mesh, with Lorentzian lines), as the mean over directions with its two parts (left), and in total along the conventional cell's axes (right).

#### Which phonons carry it

| Frequency (THz) | Particle conductivity at 300 K (mW/(m K)) |
| --- | --- |
| 0.00 to 1.00 | 327.2 |
| 1.00 to 2.01 | 401.6 |
| 2.01 to 3.01 | 257.4 |
| 3.01 to 4.01 | 91.0 |
| 4.01 to 5.02 | 61.7 |
| 5.02 to 6.02 | 29.1 |
| 6.02 to 7.02 | 20.4 |
| 7.02 to 8.03 | 10.2 |
| 8.03 to 9.03 | 12.9 |
| 9.03 to 10.03 | 19.9 |
| 10.03 to 11.04 | 24.6 |
| 11.04 to 12.04 | 14.6 |
| 12.04 to 13.04 | 6.4 |
| 13.04 to 14.05 | 5.2 |
| 14.05 to 15.05 | 2.9 |
| 15.05 to 16.05 | 2.7 |
| 16.05 to 17.06 | 2.8 |
| 17.06 to 18.06 | 3.6 |
| 18.06 to 19.06 | 5.2 |
| 19.06 to 20.06 | 4.5 |

| Mean free path up to (nm) | Share of the particle conductivity |
| --- | --- |
| 0.24 | 1.1% |
| 0.48 | 5.0% |
| 0.96 | 12.5% |
| 1.9 | 23.6% |
| 3.9 | 34.5% |
| 7.7 | 46.5% |
| 15 | 60.5% |
| 31 | 78.1% |
| 62 | 83.9% |
| 124 | 90.3% |
| 247 | 91.5% |

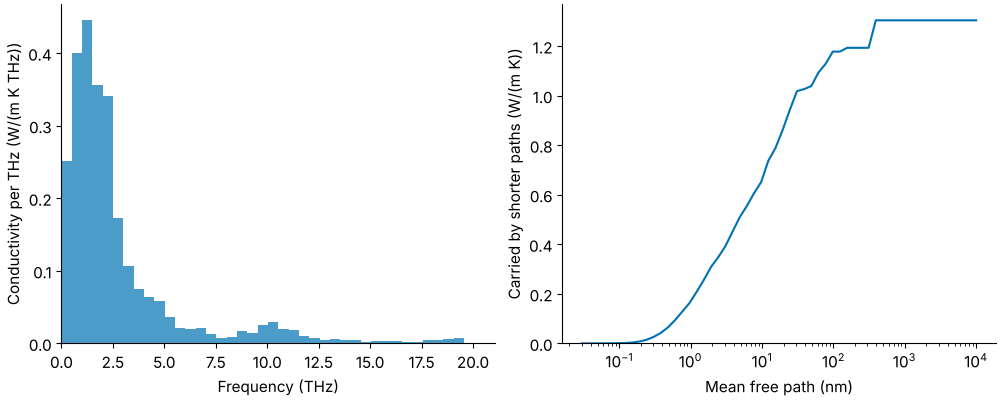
Which phonons of F3 carry the particle part of the conductivity at 300 K, by frequency (left) and accumulated over mean free path (right). Half of it comes from under 1.8 THz, and half from paths shorter than 9.7 nm.

Walls a distance L apart add a rate of about v/L to each mode. This is the mean conductivity with them, taking the terms between branches as unchanged, beside that of an isotopically pure crystal.

| T (K) | Large crystal | L = 10 nm | L = 30 nm | L = 100 nm | L = 1,000 nm | No isotopes |
| --- | --- | --- | --- | --- | --- | --- |
| 100 | 4.82 | 1.57 | 2.29 | 3.15 | 4.33 | 4.92 |
| 300 | 2.19 | 1.56 | 1.77 | 1.96 | 2.14 | 2.20 |
| 600 | 1.57 | 1.34 | 1.43 | 1.50 | 1.56 | 1.57 |

#### Convergence

At 300 K, as means over directions in W/(m K):

| Run | Wave vectors | Range of the constants (Å) | As particles | Between branches | Total |
| --- | --- | --- | --- | --- | --- |
| Main | 108 | 5.32 | 1.304 | 0.884 | 2.188 |
| Coarser mesh | 25 | 5.32 | 1.059 | 0.860 | 1.919 |
| Coarser mesh and shorter range | 25 | 4.36 | 1.099 | 0.862 | 1.961 |

The runs' differences give an error bar on the mean at 300 K. Where the finer mesh gives more, what a mesh misses is taken to go as its spacing.

| Source | Arithmetic | Change (W/(m K)) |
| --- | --- | --- |
| Mesh, carried on to an endless one | (2.188 − 1.919)/(∛(108/25) − 1) | 0.428 |
| Range of the constants | 1.961 − 1.919 | 0.042 |

The root of the sum of their squares is 0.430 W/(m K).

A finite mesh misses the longest sound waves, and relaxation times treat collisions that keep the crystal momentum as if they resisted the flow. Both tend to make the value too low, and leaving out four-phonon scattering and defects makes it too high.

### The polymorph's values

At 300 K the mean is 2.2 ± 0.4 W/(m K). That bar is the mean's alone, and covers the mesh and the range of the third-order constants, but those constants weren't tested against DFT for F3. It doesn't cover the harmonic supercell's size, four-phonon scattering, the shift of frequencies with temperature or defects, which may matter more.

At 300 K F3 conducts 2.68, 2.61 and 1.34 W/(m K) along its conventional axes a, b and c. Half of its particle part comes from mean free paths under 9.7 nm, and grains of 30 nm would bring the mean down to 1.77 W/(m K).

Along the cell's longest repeat F3 conducts 1.33 W/(m K) at 300 K on the main mesh, and 0.669 on the coarser one. The main mesh is fine along that line and coarse across it, which can overstate the sound waves that run that way. So that value and the anisotropy aren't converged. In F3 a coarser mesh changes the value at 300 K by −12%, so it isn't converged to better than that. For Ba in F3 50% of the rms force isn't harmonic at 600 K, so that element's motion is rough from there. No separate long-range electric term is added to the phonons, so the splitting of longitudinal from transverse optical modes is missing at Γ and rough near it. The values are for a perfect crystal, and assume that the phase survives at each temperature.

## Powder patterns and thermal motion of polymorph F3

DFT here is VASP in r²SCAN+rVV10.

The phonons here are calculated in the learned interatomic potential that was used for the structure search.

A powder pattern is how a laboratory would recognise the phase. The lines' places follow from the cell by Bragg's law, λ = 2d sin θ, and their strengths from the structure factor F = Σ f·exp(−2π² g·U·g)·exp(2πi g·r), summed over the atoms. Here g is the reciprocal vector of length 1/d, r an atom's place, U its tensor of mean square displacements, and f its scattering strength. For X-rays f starts at the atomic number and falls with sin θ/λ, and for neutrons it's a fixed length, which doesn't grow with the atomic number. Both come from standard tables for neutral, natural atoms. The wavelength is set to λ = 1.5406 Å (copper Kα₁) throughout.

Polymorph F3's values are those of ordering F3-1 (P1, 60 atoms) alone. It stands for 97% of the weight at 300 K, which is its own and that of any other orderings that weren't calculated and are assigned to it. It is periodic, so disorder among the sites isn't included.

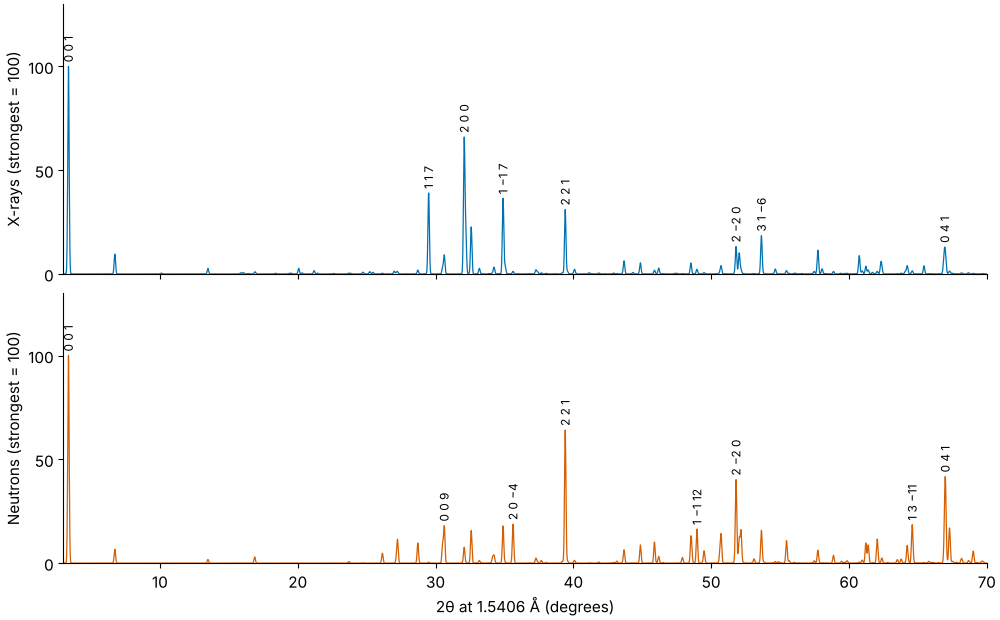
The calculated powder pattern of F3, for X-rays (top) and neutrons (bottom). Lines are given a full width of 0.12°, and some strong peaks are labelled, in the conventional cell of F3, by the reflection that adds the most at their top.

### Polymorph F3

DFT's static cell, in P1, has a = 5.744, b = 5.749 and c = 26.275 Å, with α = 86.1°, β = 86.1° and γ = 75.2°. The thermal strain comes from the learned potential's phonons in twelve strained cells. To first order it is the elastic compliance times Σ E·γ/V, where E is a mode's energy with its zero-point part, γ its Grüneisen tensor and V the volume. At 300 K that gives 0.45%, 0.43% and 0.26% along a, b and c. The cell then has a = 5.770, b = 5.774 and c = 26.343 Å, with α = 86.1°, β = 86.1° and γ = 75.3°, which is 1.2% larger in volume. The fractional coordinates are left as DFT's.

#### Thermal motion

An atom of mass m has U = Σ E·e·e*/(m·ω²), averaged over the mesh's wave vectors and summed over the branches, where E is a mode's energy with its zero-point part and e the atom's part of its eigenvector. These come from the learned potential's harmonic phonons, on a mesh of 10×10×2. A finite mesh misses a little of the longest waves' motion. At 300 K the distinct sites have the following, in Å², with B = 8π²U for the mean.

| Element and Wyckoff letter | x | y | z | Least U | Middle | Greatest | Mean U | B |
| --- | --- | --- | --- | --- | --- | --- | --- | --- |
| O a | 0.0543 | 0.8731 | 0.1557 | 0.0059 | 0.0060 | 0.0094 | 0.0071 | 0.56 |
| O a | 0.2802 | 0.5876 | 0.2681 | 0.0050 | 0.0116 | 0.0156 | 0.0107 | 0.85 |
| O a | 0.3405 | 0.6534 | 0.0469 | 0.0055 | 0.0057 | 0.0096 | 0.0069 | 0.55 |
| O a | 0.0686 | 0.3728 | 0.1883 | 0.0060 | 0.0073 | 0.0084 | 0.0072 | 0.57 |
| O a | 0.8231 | 0.6230 | 0.0761 | 0.0056 | 0.0057 | 0.0083 | 0.0065 | 0.52 |
| O a | 0.7188 | 0.5210 | 0.4931 | 0.0054 | 0.0145 | 0.0285 | 0.0161 | 1.27 |
| O a | 0.9326 | 0.2381 | 0.6322 | 0.0061 | 0.0086 | 0.0086 | 0.0078 | 0.61 |
| O a | 0.9993 | 0.3065 | 0.3540 | 0.0062 | 0.0081 | 0.0082 | 0.0075 | 0.59 |
| O a | 0.9452 | 0.7523 | 0.5779 | 0.0061 | 0.0088 | 0.0090 | 0.0079 | 0.63 |
| O a | 0.9892 | 0.7932 | 0.4078 | 0.0061 | 0.0086 | 0.0089 | 0.0078 | 0.62 |
| O a | 0.8789 | 0.6838 | 0.8562 | 0.0062 | 0.0063 | 0.0087 | 0.0071 | 0.56 |
| O a | 0.1275 | 0.4257 | 0.9688 | 0.0058 | 0.0059 | 0.0082 | 0.0066 | 0.52 |
| O a | 0.1613 | 0.4674 | 0.7176 | 0.0057 | 0.0135 | 0.0254 | 0.0149 | 1.17 |
| O a | 0.6352 | 0.4358 | 0.9386 | 0.0058 | 0.0065 | 0.0088 | 0.0070 | 0.56 |
| O a | 0.8884 | 0.1985 | 0.7998 | 0.0062 | 0.0082 | 0.0089 | 0.0078 | 0.61 |
| O a | 0.5708 | 0.3665 | 0.1570 | 0.0057 | 0.0059 | 0.0090 | 0.0069 | 0.54 |
| O a | 0.7762 | 0.0788 | 0.2672 | 0.0052 | 0.0125 | 0.0158 | 0.0112 | 0.88 |
| O a | 0.8435 | 0.1397 | 0.0453 | 0.0056 | 0.0058 | 0.0101 | 0.0072 | 0.57 |
| O a | 0.5382 | 0.8485 | 0.1868 | 0.0061 | 0.0075 | 0.0079 | 0.0072 | 0.57 |
| O a | 0.3452 | 0.1543 | 0.0773 | 0.0055 | 0.0057 | 0.0084 | 0.0065 | 0.52 |
| O a | 0.2186 | 0.0215 | 0.4930 | 0.0054 | 0.0145 | 0.0285 | 0.0161 | 1.27 |
| O a | 0.4319 | 0.7385 | 0.6321 | 0.0061 | 0.0086 | 0.0086 | 0.0078 | 0.61 |
| O a | 0.5030 | 0.8095 | 0.3545 | 0.0061 | 0.0083 | 0.0084 | 0.0076 | 0.60 |
| O a | 0.4456 | 0.2521 | 0.5779 | 0.0061 | 0.0088 | 0.0089 | 0.0079 | 0.63 |
| O a | 0.4863 | 0.2961 | 0.4077 | 0.0061 | 0.0086 | 0.0090 | 0.0079 | 0.62 |
| O a | 0.3759 | 0.1820 | 0.8578 | 0.0064 | 0.0065 | 0.0089 | 0.0072 | 0.57 |
| O a | 0.5899 | 0.9091 | 0.9688 | 0.0059 | 0.0059 | 0.0077 | 0.0065 | 0.51 |
| O a | 0.6593 | 0.9682 | 0.7176 | 0.0057 | 0.0135 | 0.0254 | 0.0149 | 1.17 |
| O a | 0.0967 | 0.9137 | 0.9377 | 0.0059 | 0.0064 | 0.0080 | 0.0068 | 0.53 |
| O a | 0.3933 | 0.6938 | 0.8003 | 0.0062 | 0.0083 | 0.0090 | 0.0078 | 0.62 |
| Mg a | 0.0754 | 0.3681 | 0.0426 | 0.0053 | 0.0055 | 0.0115 | 0.0074 | 0.58 |
| Mg a | 0.2942 | 0.5994 | 0.1920 | 0.0054 | 0.0055 | 0.0078 | 0.0062 | 0.49 |
| Mg a | 0.8619 | 0.6621 | 0.9333 | 0.0057 | 0.0058 | 0.0073 | 0.0063 | 0.50 |
| Mg a | 0.3489 | 0.6531 | 0.9713 | 0.0055 | 0.0056 | 0.0079 | 0.0064 | 0.50 |
| Mg a | 0.5699 | 0.3743 | 0.0811 | 0.0056 | 0.0056 | 0.0080 | 0.0064 | 0.51 |
| Mg a | 0.5658 | 0.8820 | 0.0449 | 0.0052 | 0.0056 | 0.0101 | 0.0070 | 0.55 |
| Zn a | 0.0538 | 0.8563 | 0.0804 | 0.0058 | 0.0063 | 0.0090 | 0.0070 | 0.55 |
| Zn a | 0.8011 | 0.5919 | 0.1515 | 0.0050 | 0.0066 | 0.0091 | 0.0069 | 0.55 |
| Zn a | 0.2823 | 0.1068 | 0.1500 | 0.0051 | 0.0067 | 0.0099 | 0.0072 | 0.57 |
| Zn a | 0.7697 | 0.0801 | 0.1927 | 0.0055 | 0.0057 | 0.0099 | 0.0071 | 0.56 |
| Zn a | 0.3322 | 0.1549 | 0.9341 | 0.0058 | 0.0061 | 0.0100 | 0.0073 | 0.58 |
| Zn a | 0.8217 | 0.1415 | 0.9704 | 0.0058 | 0.0061 | 0.0097 | 0.0072 | 0.57 |
| Cd a | 0.7375 | 0.5437 | 0.4097 | 0.0051 | 0.0053 | 0.0082 | 0.0062 | 0.49 |
| Cd a | 0.2515 | 0.5590 | 0.3514 | 0.0052 | 0.0053 | 0.0083 | 0.0063 | 0.50 |
| Cd a | 0.6960 | 0.5022 | 0.5766 | 0.0051 | 0.0054 | 0.0083 | 0.0063 | 0.50 |
| Cd a | 0.1817 | 0.4882 | 0.6337 | 0.0050 | 0.0056 | 0.0084 | 0.0064 | 0.50 |
| Cd a | 0.1399 | 0.4464 | 0.8017 | 0.0050 | 0.0060 | 0.0080 | 0.0063 | 0.50 |
| Cd a | 0.6272 | 0.4299 | 0.8559 | 0.0051 | 0.0061 | 0.0093 | 0.0069 | 0.54 |
| Cd a | 0.2371 | 0.0443 | 0.4096 | 0.0051 | 0.0053 | 0.0081 | 0.0062 | 0.49 |
| Cd a | 0.7509 | 0.0575 | 0.3519 | 0.0050 | 0.0057 | 0.0082 | 0.0063 | 0.50 |
| Cd a | 0.1959 | 0.0025 | 0.5765 | 0.0051 | 0.0054 | 0.0084 | 0.0063 | 0.50 |
| Cd a | 0.6816 | 0.9881 | 0.6337 | 0.0050 | 0.0057 | 0.0084 | 0.0064 | 0.50 |
| Cd a | 0.6406 | 0.9448 | 0.8017 | 0.0050 | 0.0061 | 0.0079 | 0.0063 | 0.50 |
| Cd a | 0.1266 | 0.9333 | 0.8535 | 0.0051 | 0.0058 | 0.0092 | 0.0067 | 0.53 |
| Ba a | 0.7701 | 0.5736 | 0.2710 | 0.0065 | 0.0070 | 0.0133 | 0.0089 | 0.70 |
| Ba a | 0.2171 | 0.5231 | 0.4928 | 0.0073 | 0.0078 | 0.0122 | 0.0091 | 0.72 |
| Ba a | 0.6608 | 0.4670 | 0.7166 | 0.0071 | 0.0072 | 0.0124 | 0.0089 | 0.70 |
| Ba a | 0.2670 | 0.0775 | 0.2707 | 0.0065 | 0.0070 | 0.0131 | 0.0088 | 0.70 |
| Ba a | 0.7169 | 0.0228 | 0.4929 | 0.0073 | 0.0079 | 0.0123 | 0.0092 | 0.72 |
| Ba a | 0.1615 | 0.9676 | 0.7162 | 0.0071 | 0.0072 | 0.0126 | 0.0090 | 0.71 |

| T (K) | Mean U of O | Mean U of Mg | Mean U of Zn | Mean U of Cd | Mean U of Ba |
| --- | --- | --- | --- | --- | --- |
| 0 | 0.0035 | 0.0026 | 0.0018 | 0.0013 | 0.0015 |
| 100 | 0.0044 | 0.0033 | 0.0029 | 0.0024 | 0.0032 |
| 200 | 0.0063 | 0.0048 | 0.0049 | 0.0043 | 0.0061 |
| 300 | 0.0086 | 0.0066 | 0.0071 | 0.0064 | 0.0090 |
| 400 | 0.0110 | 0.0085 | 0.0094 | 0.0084 | 0.0119 |
| 600 | 0.0161 | 0.0124 | 0.0139 | 0.0126 | 0.0178 |
| 900 | 0.0237 | 0.0184 | 0.0208 | 0.0188 | 0.0267 |

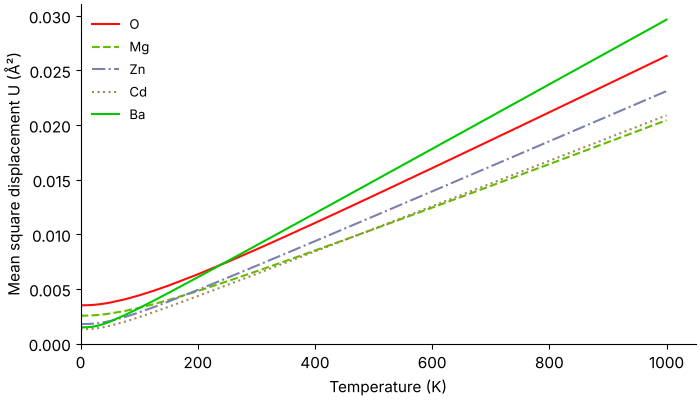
The harmonic mean square displacement along one direction in F3, averaged over directions and over each element's atoms. What remains at 0 K is zero-point motion.

#### The strongest X-ray line, worked through

For 0 0 1, d = 26.2441 Å, so 2θ = 3.36° and sin θ/λ = 0.0191 per Å. Each element's sum is over its atoms in the calculated cell of 60, and holds their phases and thermal factors.

| Element | f (electrons) | Sum, real part | Imaginary part |
| --- | --- | --- | --- |
| O | 7.97 | 2.610 | 0.777 |
| Mg | 11.91 | 5.051 | 1.379 |
| Zn | 29.90 | 4.293 | 2.456 |
| Cd | 47.86 | −4.125 | −3.211 |
| Ba | 55.73 | −2.678 | 0.118 |

Adding f times each sum gives |F| = 146.5 electrons. The line's strength is |F|² times the number of equivalent reflections, 2, times the Lorentz and polarisation factor (1 + cos²2θ)/(sin²θ·cos θ) = 2318.5. Neutrons have the same form without the factor 1 + cos²2θ.

#### Lines

From 2θ = 3.1° to 70°, 132 distinct reflections reach 1% of the strongest for X-rays or for neutrons. Reflections that overlap are listed apart.

| h k l | d (Å) | 2θ (°) | Equivalents | X-ray F (electrons) | X-ray strength (strongest = 100) | Neutron F (fm) | Neutron strength (strongest = 100) |
| --- | --- | --- | --- | --- | --- | --- | --- |
| 0 0 1 | 26.2441 | 3.36 | 2 | 146.5 | 100.0 | 34.7 | 100.0 |
| 0 0 2 | 13.1220 | 6.73 | 2 | 90.8 | 9.6 | 18.0 | 6.7 |
| 0 0 4 | 6.5610 | 13.48 | 2 | 96.5 | 2.7 | 18.4 | 1.8 |
| 0 0 5 | 5.2488 | 16.88 | 2 | 64.5 | 0.8 | 29.9 | 3.0 |
| 1 1 −1 | 4.4210 | 20.07 | 2 | 98.1 | 1.2 | 3.8 | 0.0 |
| 1 1 2 | 4.4206 | 20.07 | 2 | 108.2 | 1.5 | 3.5 | 0.0 |
| 1 −1 0 | 3.5268 | 25.23 | 2 | 115.4 | 1.0 | 0.9 | 0.0 |
| −1 1 2 | 3.4064 | 26.14 | 2 | 49.0 | 0.2 | 41.2 | 2.4 |
| 1 −1 2 | 3.4055 | 26.15 | 2 | 51.3 | 0.2 | 40.7 | 2.4 |
| 0 0 8 | 3.2805 | 27.16 | 2 | 101.0 | 0.7 | 39.4 | 2.1 |
| −1 1 3 | 3.2716 | 27.24 | 2 | 84.7 | 0.5 | 64.0 | 5.4 |
| 1 −1 3 | 3.2704 | 27.25 | 2 | 85.8 | 0.5 | 64.6 | 5.5 |
| −1 1 4 | 3.1071 | 28.71 | 2 | 124.3 | 0.9 | 64.0 | 4.9 |
| 1 −1 4 | 3.1058 | 28.72 | 2 | 125.4 | 0.9 | 63.8 | 4.9 |
| 1 1 −6 | 3.0258 | 29.50 | 2 | 581.5 | 19.1 | 15.7 | 0.3 |
| 1 1 7 | 3.0252 | 29.50 | 2 | 596.0 | 20.0 | 13.1 | 0.2 |
| −1 1 5 | 2.9280 | 30.51 | 2 | 172.7 | 1.6 | 64.9 | 4.5 |
| 1 −1 5 | 2.9267 | 30.52 | 2 | 174.5 | 1.6 | 65.0 | 4.5 |
| 0 0 9 | 2.9160 | 30.63 | 2 | 416.3 | 9.0 | 128.4 | 17.5 |
| 0 2 1 | 2.7890 | 32.07 | 2 | 580.5 | 15.9 | 40.4 | 1.6 |
| 0 2 0 | 2.7889 | 32.07 | 2 | 605.1 | 17.2 | 48.0 | 2.2 |
| 2 0 0 | 2.7869 | 32.09 | 2 | 617.3 | 17.9 | 48.8 | 2.3 |
| 2 0 1 | 2.7868 | 32.09 | 2 | 568.3 | 15.2 | 39.5 | 1.5 |
| 1 1 −7 | 2.7784 | 32.19 | 2 | 463.7 | 10.0 | 4.3 | 0.0 |
| 1 1 8 | 2.7778 | 32.20 | 2 | 440.4 | 9.1 | 13.6 | 0.2 |
| −1 1 6 | 2.7462 | 32.58 | 2 | 498.4 | 11.3 | 91.2 | 7.9 |
| 1 −1 6 | 2.7448 | 32.60 | 2 | 504.4 | 11.6 | 92.0 | 8.0 |
| 0 0 10 | 2.6244 | 34.14 | 2 | 115.2 | 0.5 | 56.2 | 2.7 |
| 0 2 −3 | 2.6170 | 34.24 | 2 | 157.0 | 1.0 | 33.1 | 0.9 |
| 2 0 −3 | 2.6159 | 34.25 | 2 | 156.9 | 1.0 | 33.0 | 0.9 |
| −1 1 7 | 2.5695 | 34.89 | 2 | 686.4 | 18.5 | 104.4 | 9.1 |
| 1 −1 7 | 2.5682 | 34.91 | 2 | 686.8 | 18.5 | 104.9 | 9.2 |
| 1 1 −8 | 2.5585 | 35.04 | 2 | 225.9 | 2.0 | 13.9 | 0.2 |
| 1 1 9 | 2.5580 | 35.05 | 2 | 215.5 | 1.8 | 15.5 | 0.2 |
| 0 2 5 | 2.5192 | 35.61 | 2 | 93.8 | 0.3 | 72.0 | 4.2 |
| 0 2 −4 | 2.5187 | 35.62 | 2 | 91.1 | 0.3 | 82.6 | 5.5 |
| 2 0 −4 | 2.5179 | 35.63 | 2 | 92.8 | 0.3 | 83.0 | 5.5 |
| 2 0 5 | 2.5169 | 35.64 | 2 | 92.8 | 0.3 | 72.2 | 4.2 |
| 0 2 6 | 2.4107 | 37.27 | 2 | 139.4 | 0.7 | 37.9 | 1.1 |
| 2 0 6 | 2.4085 | 37.31 | 2 | 139.7 | 0.7 | 38.1 | 1.1 |
| 0 0 11 | 2.3858 | 37.67 | 2 | 127.2 | 0.5 | 42.2 | 1.3 |
| 2 2 1 | 2.2845 | 39.41 | 2 | 1017.0 | 31.0 | 310.2 | 64.1 |
| −1 1 9 | 2.2479 | 40.08 | 2 | 195.3 | 1.1 | 32.4 | 0.7 |
| 0 2 9 | 2.0715 | 43.66 | 2 | 266.6 | 1.7 | 56.3 | 1.8 |
| 0 2 −8 | 2.0710 | 43.67 | 2 | 253.4 | 1.5 | 53.0 | 1.6 |
| 2 0 −8 | 2.0709 | 43.67 | 2 | 251.2 | 1.5 | 53.2 | 1.6 |
| 2 0 9 | 2.0698 | 43.70 | 2 | 270.4 | 1.7 | 56.1 | 1.7 |
| 0 0 13 | 2.0188 | 44.86 | 2 | 490.3 | 5.4 | 128.8 | 8.8 |
| −1 1 11 | 1.9766 | 45.87 | 2 | 211.4 | 1.0 | 101.7 | 5.3 |
| 1 −1 11 | 1.9757 | 45.90 | 2 | 207.1 | 0.9 | 100.5 | 5.1 |
| 0 0 14 | 1.8746 | 48.53 | 2 | 506.1 | 4.8 | 120.7 | 6.8 |
| 1 3 4 | 1.8736 | 48.55 | 2 | 61.0 | 0.1 | 62.7 | 1.8 |
| 1 3 −2 | 1.8736 | 48.55 | 2 | 72.6 | 0.1 | 61.5 | 1.8 |
| 3 1 −2 | 1.8725 | 48.58 | 2 | 70.7 | 0.1 | 60.6 | 1.7 |
| 3 1 4 | 1.8721 | 48.59 | 2 | 60.4 | 0.1 | 63.0 | 1.8 |
| −1 1 12 | 1.8591 | 48.96 | 2 | 242.7 | 1.1 | 134.9 | 8.3 |
| 1 −1 12 | 1.8582 | 48.98 | 2 | 245.3 | 1.1 | 136.3 | 8.5 |
| 1 3 5 | 1.8411 | 49.47 | 2 | 80.5 | 0.1 | 58.4 | 1.5 |
| 1 3 −3 | 1.8410 | 49.47 | 2 | 111.4 | 0.2 | 60.9 | 1.7 |
| 3 1 −3 | 1.8400 | 49.50 | 2 | 108.6 | 0.2 | 60.3 | 1.6 |
| 3 1 5 | 1.8396 | 49.51 | 2 | 79.6 | 0.1 | 57.5 | 1.5 |
| 1 3 6 | 1.8016 | 50.62 | 2 | 129.9 | 0.3 | 55.9 | 1.4 |
| 1 3 −4 | 1.8015 | 50.63 | 2 | 136.8 | 0.3 | 61.5 | 1.6 |
| 3 1 −4 | 1.8007 | 50.65 | 2 | 133.4 | 0.3 | 60.5 | 1.6 |
| 3 1 6 | 1.8002 | 50.67 | 2 | 129.6 | 0.3 | 55.2 | 1.3 |
| 2 2 −8 | 1.7985 | 50.72 | 2 | 315.1 | 1.7 | 120.6 | 6.3 |
| 2 2 10 | 1.7982 | 50.73 | 2 | 336.4 | 1.9 | 117.5 | 5.9 |
| 2 −2 0 | 1.7634 | 51.80 | 2 | 901.2 | 13.1 | 310.5 | 40.1 |
| 1 3 7 | 1.7567 | 52.02 | 2 | 427.5 | 2.9 | 87.5 | 3.2 |
| 1 3 −5 | 1.7566 | 52.02 | 2 | 391.5 | 2.5 | 85.7 | 3.0 |
| 3 1 −5 | 1.7558 | 52.04 | 2 | 385.1 | 2.4 | 84.2 | 2.9 |
| 3 1 7 | 1.7553 | 52.06 | 2 | 430.6 | 3.0 | 87.5 | 3.2 |
| −1 1 13 | 1.7524 | 52.15 | 2 | 247.8 | 1.0 | 138.3 | 7.9 |
| 1 −1 13 | 1.7517 | 52.18 | 2 | 249.9 | 1.0 | 138.8 | 7.9 |
| 2 2 11 | 1.7230 | 53.11 | 2 | 82.0 | 0.1 | 52.8 | 1.1 |
| 1 3 8 | 1.7077 | 53.63 | 2 | 565.9 | 4.8 | 102.7 | 4.1 |
| 1 3 −6 | 1.7075 | 53.63 | 2 | 577.7 | 5.0 | 104.0 | 4.2 |
| 3 1 −6 | 1.7069 | 53.65 | 2 | 578.7 | 5.0 | 104.0 | 4.2 |
| 3 1 8 | 1.7063 | 53.67 | 2 | 567.3 | 4.8 | 103.8 | 4.2 |
| −1 1 14 | 1.6556 | 55.45 | 2 | 197.3 | 0.5 | 119.5 | 5.3 |
| 1 −1 14 | 1.6549 | 55.48 | 2 | 198.8 | 0.5 | 120.1 | 5.4 |
| 0 2 14 | 1.5958 | 57.73 | 2 | 480.8 | 2.9 | 64.8 | 1.5 |
| 2 0 −13 | 1.5955 | 57.73 | 2 | 484.6 | 3.0 | 68.0 | 1.6 |
| 0 2 −13 | 1.5953 | 57.74 | 2 | 485.3 | 3.0 | 68.3 | 1.6 |
| 2 0 14 | 1.5948 | 57.77 | 2 | 481.4 | 2.9 | 65.0 | 1.5 |
| 1 1 −15 | 1.5878 | 58.04 | 2 | 313.2 | 1.2 | 12.3 | 0.1 |
| 1 1 16 | 1.5876 | 58.05 | 2 | 314.3 | 1.2 | 12.4 | 0.1 |
| −1 1 15 | 1.5677 | 58.86 | 2 | 221.1 | 0.6 | 75.2 | 1.9 |
| 1 −1 15 | 1.5670 | 58.89 | 2 | 226.0 | 0.6 | 74.0 | 1.9 |
| 0 0 17 | 1.5438 | 59.86 | 2 | 174.9 | 0.4 | 59.1 | 1.2 |
| −1 3 7 | 1.5241 | 60.72 | 2 | 464.5 | 2.4 | 9.1 | 0.0 |
| 1 −3 6 | 1.5237 | 60.74 | 2 | 448.6 | 2.3 | 11.9 | 0.0 |
| −3 1 6 | 1.5235 | 60.75 | 2 | 453.1 | 2.3 | 11.5 | 0.0 |
| 3 −1 7 | 1.5229 | 60.77 | 2 | 458.4 | 2.4 | 9.7 | 0.0 |
| 2 2 −12 | 1.5129 | 61.21 | 2 | 407.5 | 1.8 | 122.0 | 4.8 |
| 2 2 14 | 1.5126 | 61.23 | 2 | 415.2 | 1.9 | 125.0 | 5.0 |
| −2 2 9 | 1.5093 | 61.38 | 2 | 298.2 | 1.0 | 119.3 | 4.5 |
| 2 −2 9 | 1.5086 | 61.41 | 2 | 299.2 | 1.0 | 120.1 | 4.6 |
| 1 3 12 | 1.4950 | 62.03 | 2 | 179.2 | 0.3 | 100.4 | 3.2 |
| 1 3 −10 | 1.4948 | 62.04 | 2 | 175.0 | 0.3 | 99.3 | 3.1 |
| 3 1 −10 | 1.4946 | 62.05 | 2 | 175.5 | 0.3 | 99.4 | 3.1 |
| 3 1 12 | 1.4939 | 62.08 | 2 | 173.3 | 0.3 | 98.2 | 3.0 |
| −1 3 8 | 1.4894 | 62.29 | 2 | 346.2 | 1.3 | 11.8 | 0.0 |
| 1 −3 7 | 1.4889 | 62.31 | 2 | 363.4 | 1.4 | 4.3 | 0.0 |
| −3 1 7 | 1.4888 | 62.32 | 2 | 362.6 | 1.4 | 5.2 | 0.0 |
| 3 −1 8 | 1.4882 | 62.34 | 2 | 345.3 | 1.3 | 12.8 | 0.1 |
| −1 1 16 | 1.4876 | 62.37 | 2 | 330.0 | 1.2 | 63.8 | 1.3 |
| 1 −1 16 | 1.4870 | 62.40 | 2 | 326.5 | 1.1 | 62.8 | 1.2 |
| 0 0 18 | 1.4580 | 63.78 | 2 | 203.6 | 0.4 | 81.2 | 2.0 |
| 2 2 −13 | 1.4493 | 64.21 | 2 | 432.2 | 1.9 | 117.6 | 4.1 |
| 2 2 15 | 1.4490 | 64.23 | 2 | 427.7 | 1.8 | 116.1 | 4.0 |
| 1 3 13 | 1.4421 | 64.57 | 2 | 194.2 | 0.4 | 127.4 | 4.8 |
| 1 3 −11 | 1.4420 | 64.58 | 2 | 204.1 | 0.4 | 128.1 | 4.9 |
| 3 1 −11 | 1.4418 | 64.59 | 2 | 200.5 | 0.4 | 126.4 | 4.7 |
| 3 1 13 | 1.4412 | 64.62 | 2 | 194.6 | 0.4 | 128.3 | 4.9 |
| 3 3 −5 | 1.4251 | 65.44 | 2 | 421.5 | 1.7 | 16.5 | 0.1 |
| 3 3 8 | 1.4249 | 65.45 | 2 | 450.7 | 1.9 | 9.7 | 0.0 |
| 2 4 2 | 1.3981 | 66.86 | 2 | 397.7 | 1.4 | 29.9 | 0.3 |
| 2 4 1 | 1.3981 | 66.86 | 2 | 461.5 | 2.0 | 50.1 | 0.7 |
| 4 2 1 | 1.3973 | 66.91 | 2 | 468.5 | 2.0 | 49.7 | 0.7 |
| 4 2 2 | 1.3973 | 66.91 | 2 | 391.1 | 1.4 | 30.1 | 0.3 |
| 3 3 −6 | 1.3966 | 66.95 | 2 | 360.2 | 1.2 | 19.8 | 0.1 |
| 0 4 1 | 1.3965 | 66.95 | 2 | 758.7 | 5.3 | 294.1 | 24.3 |
| 4 0 1 | 1.3954 | 67.01 | 2 | 751.4 | 5.1 | 290.7 | 23.7 |
| 1 3 14 | 1.3906 | 67.27 | 2 | 196.6 | 0.3 | 127.0 | 4.5 |
| 1 3 −12 | 1.3905 | 67.28 | 2 | 204.8 | 0.4 | 128.4 | 4.6 |
| 3 1 −12 | 1.3903 | 67.29 | 2 | 200.1 | 0.4 | 126.4 | 4.5 |
| 3 1 14 | 1.3897 | 67.32 | 2 | 195.5 | 0.3 | 126.1 | 4.4 |
| 2 4 6 | 1.3601 | 68.99 | 2 | 107.5 | 0.1 | 62.9 | 1.1 |
| 2 4 −3 | 1.3601 | 69.00 | 2 | 92.0 | 0.1 | 87.6 | 2.1 |
| 4 2 −3 | 1.3594 | 69.03 | 2 | 91.3 | 0.1 | 87.7 | 2.1 |
| 4 2 6 | 1.3592 | 69.04 | 2 | 105.5 | 0.1 | 63.4 | 1.1 |

### Limits

As a test, six supercells were drawn from the harmonic phonons' own distribution of displacements, with zero-point motion. This is the rms force that the harmonic constants miss in them, as a share of the whole, at the first of 100, 300 and 600 K where it passes 40%. The test's supercell is smaller than the phonons', and has harmonic constants of its own. A large share need not shift an element's mean frequency much.

| T (K) | All atoms of F3 | O | Mg | Zn | Cd | Ba |
| --- | --- | --- | --- | --- | --- | --- |
| 600 | 38% | 38% | 35% | 38% | 37% | 50% |

Texture, absorption, anomalous scattering and diffuse scattering are left out. Each ordering is periodic, so lines that come only from its order would be weaker, broader or absent in a disordered sample. Neutrons are strongly absorbed by natural Cd, and that absorption is left out. For Ba in F3 50% of the rms force isn't harmonic at 600 K, so that element's motion is rough from there. No separate long-range electric term is added to the phonons, so the splitting of longitudinal from transverse optical modes is missing at Γ and rough near it.

## Local structure and the atoms' vibrations of polymorph F3

The phonons here are calculated in the learned interatomic potential that was used for the structure search.

Total scattering and X-ray absorption fine structure see distances between atoms, blurred by vibration. Neighbours tend to move together, so the blur is less than their separate motions would give. For two atoms joined by the unit vector d, the mean square relative displacement is σ² = d·U₁·d + d·U₂·d − 2⟨(d·u₁)(d·u₂)⟩, where U is an atom's own mean square displacement and the last term is summed over all the phonons with their phases.

Polymorph F3's values are those of ordering F3-1 (P1, 60 atoms) alone. It stands for 97% of the weight at 300 K, which is its own and that of any other orderings that weren't calculated and are assigned to it. It is periodic, so disorder among the sites isn't included.

### Polymorph F3

The phonons are the learned potential's, from a supercell of 2700 atoms and a mesh of 10×10×2 wave vectors. Distances are those of its static structure, with no thermal expansion.

#### Near contacts

Each row is a set of contacts that symmetry makes equal, in the first shell of its two elements. Two elements are listed if their shortest distance is within 1.25 times the larger of their nearest-neighbour distances. A shell ends at the widest gap in their distances that begins within 1.35 times the shortest. σ² is in Å². The last column is the share of the two atoms' separate motion at 300 K that their moving together removes.

| Pair | Length (Å) | In the primitive cell | σ² at 20 K | σ² at 100 K | σ² at 200 K | σ² at 300 K | σ² at 450 K | σ² at 600 K | Correlation |
| --- | --- | --- | --- | --- | --- | --- | --- | --- | --- |
| Mg–O | 1.951 | 1 | 0.0032 | 0.0032 | 0.0034 | 0.0039 | 0.0048 | 0.0060 | 64% |
| Mg–O | 1.954 | 1 | 0.0032 | 0.0033 | 0.0035 | 0.0039 | 0.0049 | 0.0060 | 65% |
| Mg–O | 1.962 | 1 | 0.0033 | 0.0034 | 0.0036 | 0.0041 | 0.0052 | 0.0064 | 64% |
| Mg–O | 1.977 | 1 | 0.0034 | 0.0035 | 0.0037 | 0.0043 | 0.0055 | 0.0068 | 63% |
| Mg–O | 1.983 | 1 | 0.0035 | 0.0036 | 0.0039 | 0.0045 | 0.0057 | 0.0071 | 61% |
| Mg–O | 1.986 | 1 | 0.0035 | 0.0035 | 0.0038 | 0.0044 | 0.0057 | 0.0070 | 60% |
| Mg–O | 1.988 | 1 | 0.0035 | 0.0035 | 0.0038 | 0.0044 | 0.0057 | 0.0070 | 60% |
| Mg–O | 1.991 | 1 | 0.0036 | 0.0037 | 0.0040 | 0.0047 | 0.0060 | 0.0075 | 60% |
| Mg–O | 1.995 | 1 | 0.0036 | 0.0037 | 0.0040 | 0.0047 | 0.0060 | 0.0075 | 59% |
| Mg–O | 1.998 | 1 | 0.0036 | 0.0037 | 0.0042 | 0.0049 | 0.0064 | 0.0080 | 53% |
| Mg–O | 1.998 | 1 | 0.0036 | 0.0037 | 0.0040 | 0.0047 | 0.0060 | 0.0075 | 60% |
| Mg–O | 2.000 | 1 | 0.0036 | 0.0037 | 0.0041 | 0.0047 | 0.0061 | 0.0076 | 58% |
| Mg–O | 2.001 | 1 | 0.0036 | 0.0037 | 0.0041 | 0.0048 | 0.0061 | 0.0076 | 59% |
| Mg–O | 2.011 | 1 | 0.0037 | 0.0038 | 0.0042 | 0.0049 | 0.0063 | 0.0079 | 57% |
| Mg–O | 2.012 | 1 | 0.0037 | 0.0037 | 0.0041 | 0.0049 | 0.0063 | 0.0079 | 57% |
| Mg–O | 2.024 | 1 | 0.0039 | 0.0040 | 0.0045 | 0.0053 | 0.0069 | 0.0087 | 56% |
| Mg–O | 2.032 | 1 | 0.0043 | 0.0043 | 0.0049 | 0.0060 | 0.0079 | 0.0100 | 63% |
| Mg–O | 2.034 | 1 | 0.0039 | 0.0040 | 0.0044 | 0.0053 | 0.0069 | 0.0087 | 54% |
| Mg–O | 2.041 | 1 | 0.0040 | 0.0041 | 0.0046 | 0.0055 | 0.0073 | 0.0092 | 53% |
| Mg–O | 2.045 | 1 | 0.0044 | 0.0045 | 0.0052 | 0.0063 | 0.0084 | 0.0107 | 61% |
| Mg–O | 2.052 | 1 | 0.0047 | 0.0048 | 0.0057 | 0.0071 | 0.0096 | 0.0122 | 64% |
| Mg–O | 2.055 | 1 | 0.0045 | 0.0047 | 0.0054 | 0.0066 | 0.0089 | 0.0113 | 58% |
| Mg–O | 2.069 | 1 | 0.0047 | 0.0049 | 0.0057 | 0.0071 | 0.0096 | 0.0122 | 56% |
| Mg–O | 2.082 | 1 | 0.0051 | 0.0053 | 0.0065 | 0.0083 | 0.0114 | 0.0146 | 61% |
| Mg–O | 2.265 | 1 | 0.0065 | 0.0072 | 0.0097 | 0.0130 | 0.0184 | 0.0240 | 16% |
| Mg–O | 2.272 | 1 | 0.0063 | 0.0072 | 0.0098 | 0.0131 | 0.0186 | 0.0242 | 15% |
| Mg–O | 2.294 | 1 | 0.0064 | 0.0072 | 0.0100 | 0.0134 | 0.0190 | 0.0249 | 14% |
| Mg–O | 2.315 | 1 | 0.0065 | 0.0075 | 0.0104 | 0.0141 | 0.0200 | 0.0261 | 13% |
| Mg–O | 2.473 | 1 | 0.0080 | 0.0102 | 0.0157 | 0.0219 | 0.0317 | 0.0418 | −8% |
| Mg–O | 2.519 | 1 | 0.0082 | 0.0108 | 0.0169 | 0.0238 | 0.0345 | 0.0455 | −13% |
| Zn–O | 1.935 | 1 | 0.0026 | 0.0026 | 0.0029 | 0.0034 | 0.0043 | 0.0053 | 69% |
| Zn–O | 1.936 | 1 | 0.0026 | 0.0027 | 0.0030 | 0.0035 | 0.0045 | 0.0056 | 71% |
| Zn–O | 1.943 | 1 | 0.0027 | 0.0028 | 0.0031 | 0.0036 | 0.0046 | 0.0058 | 69% |
| Zn–O | 1.959 | 1 | 0.0028 | 0.0029 | 0.0033 | 0.0039 | 0.0051 | 0.0064 | 66% |
| Zn–O | 1.970 | 1 | 0.0028 | 0.0029 | 0.0033 | 0.0039 | 0.0051 | 0.0064 | 64% |
| Zn–O | 1.971 | 1 | 0.0029 | 0.0030 | 0.0034 | 0.0040 | 0.0053 | 0.0067 | 66% |
| Zn–O | 1.973 | 1 | 0.0029 | 0.0030 | 0.0034 | 0.0040 | 0.0053 | 0.0067 | 64% |
| Zn–O | 1.975 | 1 | 0.0029 | 0.0031 | 0.0036 | 0.0044 | 0.0058 | 0.0073 | 60% |
| Zn–O | 1.975 | 1 | 0.0029 | 0.0030 | 0.0034 | 0.0041 | 0.0054 | 0.0068 | 66% |
| Zn–O | 1.977 | 1 | 0.0029 | 0.0030 | 0.0034 | 0.0041 | 0.0054 | 0.0069 | 65% |
| Zn–O | 1.988 | 1 | 0.0031 | 0.0032 | 0.0037 | 0.0046 | 0.0061 | 0.0077 | 63% |
| Zn–O | 1.989 | 1 | 0.0031 | 0.0032 | 0.0036 | 0.0044 | 0.0059 | 0.0074 | 65% |
| Zn–O | 1.990 | 1 | 0.0030 | 0.0031 | 0.0037 | 0.0044 | 0.0059 | 0.0075 | 63% |
| Zn–O | 1.993 | 1 | 0.0032 | 0.0033 | 0.0038 | 0.0046 | 0.0062 | 0.0078 | 63% |
| Zn–O | 1.997 | 1 | 0.0031 | 0.0032 | 0.0037 | 0.0045 | 0.0059 | 0.0075 | 62% |
| Zn–O | 2.011 | 1 | 0.0033 | 0.0034 | 0.0040 | 0.0049 | 0.0066 | 0.0084 | 61% |
| Zn–O | 2.043 | 1 | 0.0036 | 0.0038 | 0.0046 | 0.0059 | 0.0080 | 0.0103 | 55% |
| Zn–O | 2.046 | 1 | 0.0036 | 0.0038 | 0.0047 | 0.0059 | 0.0081 | 0.0104 | 55% |
| Zn–O | 2.054 | 1 | 0.0038 | 0.0040 | 0.0050 | 0.0064 | 0.0089 | 0.0114 | 64% |
| Zn–O | 2.081 | 1 | 0.0042 | 0.0045 | 0.0058 | 0.0076 | 0.0106 | 0.0138 | 60% |
| Zn–O | 2.098 | 1 | 0.0042 | 0.0046 | 0.0061 | 0.0080 | 0.0112 | 0.0145 | 54% |
| Zn–O | 2.103 | 1 | 0.0043 | 0.0046 | 0.0061 | 0.0080 | 0.0112 | 0.0145 | 54% |
| Zn–O | 2.115 | 1 | 0.0044 | 0.0050 | 0.0067 | 0.0089 | 0.0126 | 0.0164 | 49% |
| Zn–O | 2.144 | 1 | 0.0048 | 0.0055 | 0.0077 | 0.0104 | 0.0147 | 0.0192 | 42% |
| Cd–O | 2.165 | 1 | 0.0028 | 0.0029 | 0.0033 | 0.0040 | 0.0053 | 0.0068 | 68% |
| Cd–O | 2.168 | 1 | 0.0027 | 0.0029 | 0.0034 | 0.0042 | 0.0057 | 0.0072 | 59% |
| Cd–O | 2.173 | 1 | 0.0027 | 0.0029 | 0.0035 | 0.0043 | 0.0058 | 0.0074 | 60% |
| Cd–O | 2.174 | 1 | 0.0027 | 0.0029 | 0.0035 | 0.0043 | 0.0058 | 0.0074 | 60% |
| Cd–O | 2.174 | 1 | 0.0027 | 0.0029 | 0.0035 | 0.0044 | 0.0058 | 0.0074 | 60% |
| Cd–O | 2.175 | 1 | 0.0027 | 0.0029 | 0.0035 | 0.0044 | 0.0059 | 0.0075 | 60% |
| Cd–O | 2.184 | 1 | 0.0028 | 0.0030 | 0.0037 | 0.0046 | 0.0062 | 0.0079 | 59% |
| Cd–O | 2.184 | 1 | 0.0028 | 0.0030 | 0.0037 | 0.0046 | 0.0062 | 0.0079 | 59% |
| Cd–O | 2.188 | 1 | 0.0029 | 0.0030 | 0.0036 | 0.0044 | 0.0059 | 0.0075 | 64% |
| Cd–O | 2.193 | 1 | 0.0029 | 0.0032 | 0.0039 | 0.0049 | 0.0067 | 0.0085 | 58% |
| Cd–O | 2.196 | 1 | 0.0029 | 0.0032 | 0.0039 | 0.0050 | 0.0068 | 0.0087 | 58% |
| Cd–O | 2.201 | 1 | 0.0028 | 0.0031 | 0.0039 | 0.0049 | 0.0066 | 0.0084 | 55% |
| Cd–O | 2.237 | 1 | 0.0033 | 0.0035 | 0.0043 | 0.0054 | 0.0073 | 0.0094 | 64% |
| Cd–O | 2.238 | 1 | 0.0033 | 0.0035 | 0.0043 | 0.0054 | 0.0074 | 0.0095 | 64% |
| Cd–O | 2.239 | 1 | 0.0034 | 0.0036 | 0.0044 | 0.0056 | 0.0076 | 0.0098 | 66% |
| Cd–O | 2.242 | 1 | 0.0035 | 0.0037 | 0.0045 | 0.0057 | 0.0078 | 0.0100 | 65% |
| Cd–O | 2.252 | 1 | 0.0036 | 0.0038 | 0.0047 | 0.0060 | 0.0082 | 0.0106 | 64% |
| Cd–O | 2.255 | 1 | 0.0036 | 0.0038 | 0.0047 | 0.0060 | 0.0082 | 0.0106 | 61% |
| Cd–O | 2.255 | 1 | 0.0036 | 0.0038 | 0.0047 | 0.0060 | 0.0082 | 0.0106 | 61% |
| Cd–O | 2.256 | 1 | 0.0036 | 0.0039 | 0.0048 | 0.0061 | 0.0084 | 0.0109 | 64% |
| Cd–O | 2.258 | 1 | 0.0033 | 0.0035 | 0.0043 | 0.0054 | 0.0074 | 0.0095 | 53% |
| Cd–O | 2.258 | 1 | 0.0033 | 0.0035 | 0.0043 | 0.0055 | 0.0075 | 0.0097 | 51% |
| Cd–O | 2.261 | 1 | 0.0036 | 0.0038 | 0.0047 | 0.0061 | 0.0084 | 0.0108 | 60% |
| Cd–O | 2.261 | 1 | 0.0036 | 0.0038 | 0.0047 | 0.0061 | 0.0084 | 0.0108 | 60% |
| Cd–O | 2.263 | 1 | 0.0037 | 0.0039 | 0.0049 | 0.0062 | 0.0086 | 0.0111 | 60% |
| Cd–O | 2.263 | 1 | 0.0037 | 0.0039 | 0.0049 | 0.0062 | 0.0086 | 0.0111 | 61% |
| Cd–O | 2.263 | 1 | 0.0037 | 0.0039 | 0.0049 | 0.0062 | 0.0086 | 0.0111 | 60% |
| Cd–O | 2.264 | 1 | 0.0037 | 0.0039 | 0.0049 | 0.0063 | 0.0086 | 0.0112 | 60% |
| Cd–O | 2.265 | 1 | 0.0035 | 0.0037 | 0.0047 | 0.0060 | 0.0082 | 0.0106 | 61% |
| Cd–O | 2.266 | 1 | 0.0038 | 0.0040 | 0.0050 | 0.0064 | 0.0088 | 0.0114 | 60% |
| Cd–O | 2.267 | 1 | 0.0038 | 0.0040 | 0.0050 | 0.0064 | 0.0089 | 0.0115 | 60% |
| Cd–O | 2.267 | 1 | 0.0038 | 0.0040 | 0.0050 | 0.0064 | 0.0088 | 0.0114 | 60% |
| Cd–O | 2.267 | 1 | 0.0038 | 0.0040 | 0.0050 | 0.0064 | 0.0089 | 0.0114 | 60% |
| Cd–O | 2.267 | 1 | 0.0035 | 0.0037 | 0.0047 | 0.0060 | 0.0083 | 0.0107 | 60% |
| Cd–O | 2.269 | 1 | 0.0038 | 0.0040 | 0.0050 | 0.0065 | 0.0090 | 0.0116 | 59% |
| Cd–O | 2.269 | 1 | 0.0038 | 0.0040 | 0.0050 | 0.0065 | 0.0090 | 0.0116 | 59% |
| Cd–O | 2.273 | 1 | 0.0038 | 0.0040 | 0.0051 | 0.0066 | 0.0091 | 0.0117 | 59% |
| Cd–O | 2.273 | 1 | 0.0034 | 0.0036 | 0.0045 | 0.0057 | 0.0079 | 0.0101 | 51% |
| Cd–O | 2.274 | 1 | 0.0038 | 0.0041 | 0.0051 | 0.0066 | 0.0091 | 0.0118 | 59% |
| Cd–O | 2.275 | 1 | 0.0034 | 0.0037 | 0.0046 | 0.0059 | 0.0081 | 0.0104 | 47% |
| Cd–O | 2.275 | 1 | 0.0034 | 0.0036 | 0.0046 | 0.0058 | 0.0080 | 0.0103 | 48% |
| Cd–O | 2.280 | 1 | 0.0034 | 0.0037 | 0.0047 | 0.0060 | 0.0083 | 0.0107 | 46% |
| Cd–O | 2.280 | 1 | 0.0034 | 0.0037 | 0.0046 | 0.0060 | 0.0082 | 0.0106 | 47% |
| Cd–O | 2.280 | 1 | 0.0034 | 0.0037 | 0.0046 | 0.0060 | 0.0082 | 0.0106 | 47% |
| Cd–O | 2.280 | 1 | 0.0034 | 0.0037 | 0.0047 | 0.0060 | 0.0082 | 0.0106 | 46% |
| Cd–O | 2.280 | 1 | 0.0034 | 0.0037 | 0.0046 | 0.0060 | 0.0082 | 0.0106 | 47% |
| Cd–O | 2.280 | 1 | 0.0034 | 0.0037 | 0.0046 | 0.0059 | 0.0082 | 0.0106 | 47% |
| Cd–O | 2.281 | 1 | 0.0034 | 0.0037 | 0.0047 | 0.0060 | 0.0083 | 0.0107 | 46% |
| Cd–O | 2.281 | 1 | 0.0034 | 0.0037 | 0.0047 | 0.0060 | 0.0082 | 0.0106 | 47% |
| Cd–O | 2.281 | 1 | 0.0034 | 0.0037 | 0.0047 | 0.0060 | 0.0082 | 0.0106 | 47% |
| Cd–O | 2.281 | 1 | 0.0034 | 0.0037 | 0.0047 | 0.0060 | 0.0083 | 0.0107 | 46% |
| Cd–O | 2.281 | 1 | 0.0034 | 0.0037 | 0.0047 | 0.0060 | 0.0082 | 0.0106 | 47% |
| Cd–O | 2.281 | 1 | 0.0034 | 0.0037 | 0.0046 | 0.0060 | 0.0082 | 0.0106 | 47% |
| Cd–O | 2.282 | 1 | 0.0034 | 0.0037 | 0.0047 | 0.0060 | 0.0082 | 0.0106 | 47% |
| Cd–O | 2.282 | 1 | 0.0034 | 0.0037 | 0.0046 | 0.0060 | 0.0082 | 0.0106 | 47% |
| Cd–O | 2.284 | 1 | 0.0034 | 0.0037 | 0.0047 | 0.0060 | 0.0083 | 0.0107 | 47% |
| Cd–O | 2.288 | 1 | 0.0034 | 0.0037 | 0.0047 | 0.0060 | 0.0082 | 0.0106 | 48% |
| Cd–O | 2.296 | 1 | 0.0035 | 0.0038 | 0.0048 | 0.0063 | 0.0087 | 0.0112 | 45% |
| Cd–O | 2.297 | 1 | 0.0034 | 0.0038 | 0.0048 | 0.0062 | 0.0086 | 0.0111 | 45% |
| Cd–O | 2.306 | 1 | 0.0035 | 0.0039 | 0.0050 | 0.0064 | 0.0089 | 0.0115 | 44% |
| Ba–O | 2.769 | 1 | 0.0041 | 0.0051 | 0.0075 | 0.0102 | 0.0146 | 0.0191 | 26% |
| Ba–O | 2.775 | 1 | 0.0045 | 0.0055 | 0.0079 | 0.0109 | 0.0156 | 0.0204 | 26% |
| Ba–O | 2.776 | 1 | 0.0044 | 0.0056 | 0.0082 | 0.0113 | 0.0162 | 0.0212 | 27% |
| Ba–O | 2.784 | 1 | 0.0045 | 0.0055 | 0.0080 | 0.0110 | 0.0157 | 0.0206 | 25% |
| Ba–O | 2.784 | 1 | 0.0045 | 0.0057 | 0.0084 | 0.0115 | 0.0166 | 0.0217 | 26% |
| Ba–O | 2.786 | 1 | 0.0042 | 0.0052 | 0.0076 | 0.0104 | 0.0149 | 0.0196 | 25% |
| Ba–O | 2.795 | 1 | 0.0043 | 0.0052 | 0.0075 | 0.0103 | 0.0147 | 0.0192 | 25% |
| Ba–O | 2.800 | 1 | 0.0046 | 0.0058 | 0.0085 | 0.0118 | 0.0169 | 0.0222 | 23% |
| Ba–O | 2.801 | 1 | 0.0047 | 0.0059 | 0.0088 | 0.0121 | 0.0174 | 0.0229 | 23% |
| Ba–O | 2.802 | 1 | 0.0047 | 0.0059 | 0.0088 | 0.0121 | 0.0174 | 0.0229 | 23% |
| Ba–O | 2.803 | 1 | 0.0046 | 0.0059 | 0.0087 | 0.0120 | 0.0173 | 0.0228 | 24% |
| Ba–O | 2.804 | 1 | 0.0065 | 0.0090 | 0.0145 | 0.0206 | 0.0302 | 0.0399 | 13% |
| Ba–O | 2.806 | 1 | 0.0065 | 0.0089 | 0.0144 | 0.0205 | 0.0300 | 0.0396 | 13% |
| Ba–O | 2.808 | 1 | 0.0046 | 0.0058 | 0.0086 | 0.0119 | 0.0171 | 0.0224 | 22% |
| Ba–O | 2.812 | 1 | 0.0047 | 0.0059 | 0.0088 | 0.0122 | 0.0176 | 0.0231 | 23% |
| Ba–O | 2.812 | 1 | 0.0047 | 0.0060 | 0.0089 | 0.0123 | 0.0178 | 0.0233 | 23% |
| Ba–O | 2.813 | 1 | 0.0043 | 0.0053 | 0.0077 | 0.0105 | 0.0150 | 0.0197 | 23% |
| Ba–O | 2.813 | 1 | 0.0047 | 0.0060 | 0.0088 | 0.0122 | 0.0176 | 0.0231 | 22% |
| Ba–O | 2.815 | 1 | 0.0048 | 0.0062 | 0.0094 | 0.0130 | 0.0187 | 0.0246 | 21% |
| Ba–O | 2.818 | 1 | 0.0049 | 0.0063 | 0.0094 | 0.0131 | 0.0189 | 0.0248 | 20% |
| Ba–O | 2.822 | 1 | 0.0049 | 0.0063 | 0.0095 | 0.0132 | 0.0191 | 0.0251 | 20% |
| Ba–O | 2.822 | 1 | 0.0049 | 0.0063 | 0.0095 | 0.0132 | 0.0191 | 0.0251 | 20% |
| Ba–O | 2.824 | 1 | 0.0067 | 0.0093 | 0.0151 | 0.0216 | 0.0316 | 0.0418 | 12% |
| Ba–O | 2.825 | 1 | 0.0049 | 0.0063 | 0.0095 | 0.0132 | 0.0191 | 0.0251 | 20% |
| Ba–O | 2.825 | 1 | 0.0049 | 0.0063 | 0.0095 | 0.0132 | 0.0190 | 0.0250 | 20% |
| Ba–O | 2.827 | 1 | 0.0049 | 0.0063 | 0.0096 | 0.0133 | 0.0192 | 0.0252 | 19% |
| Ba–O | 2.829 | 1 | 0.0049 | 0.0064 | 0.0096 | 0.0134 | 0.0193 | 0.0254 | 19% |
| Ba–O | 2.838 | 1 | 0.0069 | 0.0097 | 0.0159 | 0.0227 | 0.0333 | 0.0440 | 9% |
| Ba–O | 2.866 | 1 | 0.0075 | 0.0110 | 0.0184 | 0.0266 | 0.0391 | 0.0517 | 5% |
| Ba–O | 2.866 | 1 | 0.0076 | 0.0113 | 0.0190 | 0.0274 | 0.0403 | 0.0534 | 4% |
| Ba–O | 2.870 | 1 | 0.0078 | 0.0119 | 0.0201 | 0.0290 | 0.0427 | 0.0565 | 4% |
| Ba–O | 2.871 | 1 | 0.0078 | 0.0117 | 0.0198 | 0.0285 | 0.0420 | 0.0557 | 4% |
| Ba–O | 2.871 | 1 | 0.0076 | 0.0112 | 0.0188 | 0.0270 | 0.0398 | 0.0527 | 4% |
| Ba–O | 2.872 | 1 | 0.0078 | 0.0117 | 0.0198 | 0.0286 | 0.0421 | 0.0558 | 4% |
| Ba–O | 2.873 | 1 | 0.0079 | 0.0120 | 0.0203 | 0.0294 | 0.0433 | 0.0574 | 3% |
| Ba–O | 2.873 | 1 | 0.0077 | 0.0115 | 0.0194 | 0.0279 | 0.0412 | 0.0545 | 3% |
| Ba–O | 2.873 | 1 | 0.0078 | 0.0118 | 0.0200 | 0.0289 | 0.0426 | 0.0564 | 4% |
| Ba–O | 2.873 | 1 | 0.0079 | 0.0119 | 0.0201 | 0.0291 | 0.0428 | 0.0567 | 4% |
| Ba–O | 2.874 | 1 | 0.0079 | 0.0120 | 0.0203 | 0.0294 | 0.0433 | 0.0573 | 3% |
| Ba–O | 2.874 | 1 | 0.0077 | 0.0115 | 0.0194 | 0.0280 | 0.0412 | 0.0546 | 3% |
| Ba–O | 2.874 | 1 | 0.0078 | 0.0118 | 0.0200 | 0.0289 | 0.0426 | 0.0564 | 4% |
| Ba–O | 2.876 | 1 | 0.0076 | 0.0112 | 0.0189 | 0.0272 | 0.0400 | 0.0529 | 4% |
| Ba–O | 2.878 | 1 | 0.0076 | 0.0112 | 0.0188 | 0.0270 | 0.0398 | 0.0527 | 3% |
| Ba–O | 2.878 | 1 | 0.0077 | 0.0115 | 0.0194 | 0.0280 | 0.0412 | 0.0545 | 2% |
| Ba–O | 2.912 | 1 | 0.0071 | 0.0103 | 0.0171 | 0.0245 | 0.0360 | 0.0476 | 2% |
| Ba–O | 2.921 | 1 | 0.0070 | 0.0102 | 0.0168 | 0.0241 | 0.0354 | 0.0469 | 2% |
| Ba–O | 2.943 | 1 | 0.0070 | 0.0102 | 0.0170 | 0.0244 | 0.0358 | 0.0473 | −2% |
| Ba–O | 2.944 | 1 | 0.0069 | 0.0101 | 0.0168 | 0.0241 | 0.0353 | 0.0467 | −2% |
| Ba–Zn | 3.137 | 1 | 0.0022 | 0.0030 | 0.0047 | 0.0068 | 0.0099 | 0.0131 | 42% |
| Ba–Zn | 3.164 | 1 | 0.0023 | 0.0030 | 0.0049 | 0.0069 | 0.0102 | 0.0134 | 41% |
| Ba–Zn | 3.435 | 1 | 0.0028 | 0.0043 | 0.0075 | 0.0108 | 0.0160 | 0.0212 | 34% |
| Ba–Zn | 3.452 | 1 | 0.0028 | 0.0043 | 0.0075 | 0.0108 | 0.0160 | 0.0212 | 33% |
| Ba–Zn | 3.623 | 1 | 0.0031 | 0.0052 | 0.0092 | 0.0134 | 0.0198 | 0.0263 | 24% |
| Ba–Zn | 3.626 | 1 | 0.0031 | 0.0051 | 0.0090 | 0.0131 | 0.0194 | 0.0258 | 25% |

Where a shell is narrow, a measurement sees its thermal σ² and the static variance of its lengths added together. By kind, and split at any gap of over 0.2 Å, these are:

| Pair | Contacts in the primitive cell | Mean length (Å) | Static variance (Å²) | Thermal σ² at 20 K (Å²) | At 300 K | Range of lengths (Å) | Range of σ² at 300 K |
| --- | --- | --- | --- | --- | --- | --- | --- |
| Mg–O | 30 | 2.079 | 0.0222 | 0.0045 | 0.0075 | 1.951 to 2.519 | 0.0039 to 0.0238 |
| Zn–O | 24 | 2.011 | 0.0034 | 0.0033 | 0.0053 | 1.935 to 2.144 | 0.0034 to 0.0104 |
| Cd–O | 60 | 2.252 | 0.0015 | 0.0034 | 0.0057 | 2.165 to 2.306 | 0.0040 to 0.0066 |
| Ba–O | 48 | 2.839 | 0.0019 | 0.0060 | 0.0192 | 2.769 to 2.944 | 0.0102 to 0.0294 |
| Ba–Zn from 3.14 Å | 2 | 3.151 | 0.0002 | 0.0022 | 0.0068 | 3.137 to 3.164 | 0.0068 to 0.0069 |
| Ba–Zn from 3.44 Å | 4 | 3.534 | 0.0082 | 0.0029 | 0.0120 | 3.435 to 3.626 | 0.0108 to 0.0134 |

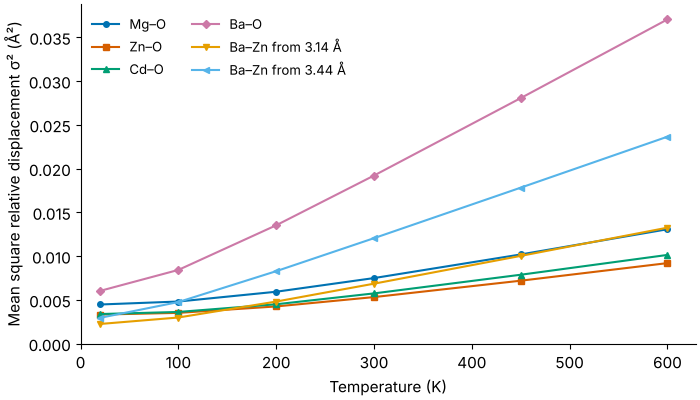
The mean σ² of each kind of near contact in F3. A stiff bond has a small value that rises slowly.

#### Pair distribution

Every pair within 13.5 Å adds a Gaussian of variance σ² at its distance. With ρᵢⱼ(r) the pairs of two elements per Å and per atom, each counted from both of its atoms, ρ the atoms per Å³ and w an element's weight, G(r) = Σ wᵢ·wⱼ·ρᵢⱼ(r)/(⟨w⟩²·r) − 4πr·ρ. Here ρ = 1/13.866. For X-rays w is taken as the atomic number, and for neutrons it is the natural element's scattering length in pymatgen's table. At 300 K, in 1/Å²:

| r (Å) | X-rays | neutrons |
| --- | --- | --- |
| 1.20 | −1.09 | −1.09 |
| 1.30 | −1.18 | −1.18 |
| 1.40 | −1.27 | −1.27 |
| 1.50 | −1.36 | −1.36 |
| 1.60 | −1.45 | −1.45 |
| 1.70 | −1.54 | −1.54 |
| 1.80 | −1.60 | −1.52 |
| 1.90 | −1.13 | 0.26 |
| 2.00 | −0.62 | 2.35 |
| 2.10 | −0.73 | 0.87 |
| 2.20 | 0.62 | 1.87 |
| 2.30 | 0.44 | 1.52 |
| 2.40 | −1.48 | −1.06 |
| 2.50 | −2.08 | −1.87 |
| 2.60 | −1.95 | −1.71 |
| 2.70 | −1.44 | −1.09 |
| 2.80 | −0.93 | −0.24 |
| 2.90 | −0.74 | 0.57 |
| 3.00 | −0.46 | 1.23 |
| 3.10 | 0.99 | 1.64 |
| 3.20 | 2.99 | 1.57 |
| 3.30 | 1.67 | 0.78 |
| 3.40 | 2.31 | 0.83 |
| 3.50 | 6.93 | 1.01 |
| 3.60 | 8.02 | 0.02 |
| 3.70 | 3.19 | −1.42 |
| 3.80 | −1.18 | −1.72 |
| 3.90 | −2.24 | −0.68 |
| 4.00 | −1.96 | 0.76 |
| 4.10 | −1.29 | 1.68 |
| 4.20 | −1.04 | 1.54 |
| 4.30 | −1.29 | 0.39 |
| 4.40 | −1.35 | −0.63 |
| 4.50 | −0.32 | −0.17 |
| 4.60 | 0.18 | 0.66 |
| 4.70 | −1.30 | 0.20 |
| 4.80 | −2.40 | −0.94 |
| 4.90 | −1.99 | −1.50 |
| 5.00 | −0.51 | −1.04 |
| 5.10 | −0.51 | −0.66 |
| 5.20 | −2.12 | −1.27 |
| 5.30 | −2.71 | −1.59 |
| 5.40 | −2.07 | −1.22 |
| 5.50 | −0.95 | −0.29 |
| 5.60 | 0.95 | 1.47 |
| 5.70 | 3.57 | 3.31 |
| 5.80 | 4.57 | 3.24 |
| 5.90 | 3.61 | 2.18 |
| 6.00 | 3.04 | 1.73 |
| 6.10 | 2.43 | 0.90 |
| 6.20 | 0.50 | −0.45 |
| 6.30 | −0.79 | −1.05 |
| 6.40 | −0.20 | −0.97 |
| 6.50 | 0.26 | −1.31 |
| 6.60 | −1.04 | −2.20 |
| 6.70 | −1.17 | −2.25 |
| 6.80 | −0.11 | −1.52 |
| 6.90 | −0.27 | −0.92 |
| 7.00 | −0.72 | −0.08 |
| 7.10 | 0.13 | 1.22 |
| 7.20 | 2.00 | 2.36 |
| 7.30 | 2.02 | 2.17 |
| 7.40 | 0.54 | 1.22 |
| 7.50 | −0.86 | 1.08 |
| 7.60 | −1.53 | 1.39 |
| 7.70 | −1.81 | 0.89 |
| 7.80 | −1.83 | −0.04 |
| 7.90 | −1.63 | −0.64 |
| 8.00 | −0.96 | −0.75 |

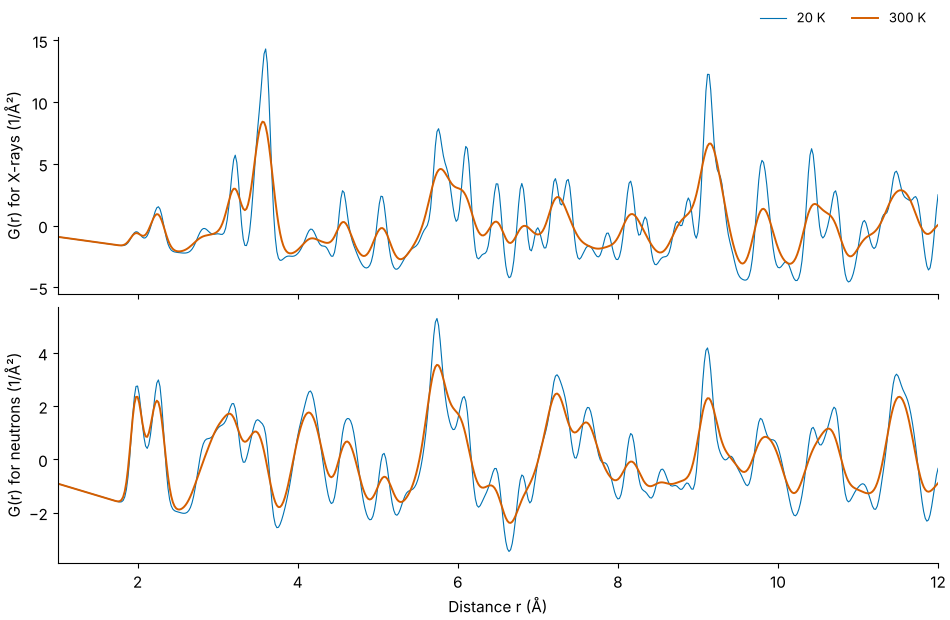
The reduced pair distribution function of F3 at 20 and 300 K, weighted for X-rays and for neutrons. The peaks' widths come from harmonic vibration alone, with no instrument's blur.

#### Kinetic energies and isotopes

An atom's kinetic energy K is half of its share of every mode's energy, and its mean force constant is its mass times its mean square angular frequency. K exceeds the classical 3kT/2 by an amount that, when hot, goes as the force constant over the mass, so among one element's sites the stiffest draws the heavy isotopes most. Modes too soft to count elsewhere are given their classical energy here. For a nominal isotope one unit heavier than the element's mean mass m, whether or not it has one, ln β = (K/kT − 3/2)/(m + 1), to first order in the mass. For the first site below at 300 K that is (51.782/25.852 − 1.5)/(16.00 + 1) = 29.59×10⁻³. Between two phases at equilibrium the difference of their 1000 ln β is the vibrational part of the fractionation, per thousand. In the heaviest elements the nucleus's size matters more.

| Element | Atoms | Nearest neighbour (Å) | K at 20 K (meV) | K at 300 K | K at 600 K | Force constant (N/m) | 1000 ln β at 300 K | At 600 K |
| --- | --- | --- | --- | --- | --- | --- | --- | --- |
| O | 1 | 1.989 | 38.812 | 51.782 | 84.463 | 179 | 29.59 | 7.86 |
| O | 1 | 1.998 | 30.159 | 47.760 | 82.329 | 124 | 20.44 | 5.43 |
| O | 1 | 1.959 | 41.246 | 53.487 | 85.440 | 205 | 33.47 | 8.97 |
| O | 1 | 1.988 | 36.856 | 50.643 | 83.836 | 163 | 27.00 | 7.15 |
| O | 1 | 1.970 | 40.857 | 53.152 | 85.249 | 200 | 32.71 | 8.75 |
| O | 1 | 2.173 | 27.989 | 46.972 | 81.910 | 113 | 18.64 | 4.95 |
| O | 1 | 2.263 | 33.343 | 48.417 | 82.595 | 130 | 21.93 | 5.73 |
| O | 1 | 2.261 | 33.768 | 48.611 | 82.698 | 133 | 22.38 | 5.85 |
| O | 1 | 2.267 | 33.059 | 48.285 | 82.525 | 128 | 21.63 | 5.65 |
| O | 1 | 2.269 | 32.979 | 48.243 | 82.503 | 127 | 21.54 | 5.63 |
| O | 1 | 2.024 | 37.222 | 50.625 | 83.805 | 162 | 26.96 | 7.11 |
| O | 1 | 1.943 | 41.740 | 53.798 | 85.616 | 210 | 34.18 | 9.17 |
| O | 1 | 2.184 | 27.679 | 46.642 | 81.717 | 108 | 17.89 | 4.73 |
| O | 1 | 1.936 | 41.003 | 53.324 | 85.348 | 203 | 33.10 | 8.87 |
| O | 1 | 2.239 | 34.284 | 48.890 | 82.848 | 136 | 23.01 | 6.02 |
| O | 1 | 1.973 | 40.111 | 52.654 | 84.959 | 192 | 31.58 | 8.42 |
| O | 1 | 1.975 | 29.463 | 47.441 | 82.156 | 119 | 19.71 | 5.23 |
| O | 1 | 1.975 | 40.482 | 52.949 | 85.129 | 197 | 32.25 | 8.62 |
| O | 1 | 2.043 | 35.024 | 49.438 | 83.164 | 145 | 24.26 | 6.38 |
| O | 1 | 1.935 | 43.211 | 54.833 | 86.216 | 226 | 36.53 | 9.85 |
| O | 1 | 2.174 | 27.995 | 46.976 | 81.913 | 113 | 18.66 | 4.96 |
| O | 1 | 2.263 | 33.365 | 48.431 | 82.602 | 130 | 21.97 | 5.74 |
| O | 1 | 2.255 | 33.952 | 48.741 | 82.771 | 134 | 22.67 | 5.93 |
| O | 1 | 2.266 | 33.075 | 48.292 | 82.529 | 128 | 21.65 | 5.66 |
| O | 1 | 2.269 | 32.946 | 48.231 | 82.497 | 127 | 21.51 | 5.62 |
| O | 1 | 2.011 | 36.402 | 50.115 | 83.521 | 154 | 25.80 | 6.79 |
| O | 1 | 1.990 | 39.692 | 52.303 | 84.757 | 187 | 30.78 | 8.19 |
| O | 1 | 2.184 | 27.652 | 46.622 | 81.706 | 107 | 17.85 | 4.72 |
| O | 1 | 1.971 | 39.202 | 52.094 | 84.651 | 184 | 30.30 | 8.07 |
| O | 1 | 2.242 | 34.148 | 48.828 | 82.816 | 136 | 22.87 | 5.98 |
| Mg | 1 | 1.954 | 31.917 | 48.443 | 82.677 | 202 | 14.77 | 3.91 |
| Mg | 1 | 1.998 | 30.933 | 47.416 | 82.077 | 177 | 13.20 | 3.46 |
| Mg | 1 | 1.998 | 30.894 | 47.432 | 82.087 | 178 | 13.23 | 3.46 |
| Mg | 1 | 1.977 | 32.408 | 48.440 | 82.654 | 200 | 14.77 | 3.90 |
| Mg | 1 | 1.991 | 32.082 | 48.215 | 82.524 | 195 | 14.43 | 3.80 |
| Mg | 1 | 1.951 | 32.287 | 48.532 | 82.718 | 203 | 14.91 | 3.95 |
| Zn | 1 | 1.959 | 17.490 | 42.100 | 79.274 | 180 | 1.94 | 0.50 |
| Zn | 1 | 1.970 | 17.629 | 42.095 | 79.266 | 179 | 1.93 | 0.50 |
| Zn | 1 | 1.935 | 17.363 | 42.063 | 79.254 | 178 | 1.91 | 0.49 |
| Zn | 1 | 1.973 | 17.111 | 41.867 | 79.147 | 167 | 1.80 | 0.46 |
| Zn | 1 | 1.943 | 16.942 | 41.892 | 79.164 | 169 | 1.81 | 0.47 |
| Zn | 1 | 1.936 | 17.673 | 42.233 | 79.348 | 188 | 2.01 | 0.52 |
| Cd | 1 | 2.173 | 13.162 | 40.606 | 78.488 | 167 | 0.62 | 0.16 |
| Cd | 1 | 2.168 | 13.007 | 40.564 | 78.467 | 164 | 0.61 | 0.16 |
| Cd | 1 | 2.175 | 13.104 | 40.588 | 78.479 | 166 | 0.62 | 0.16 |
| Cd | 1 | 2.184 | 13.032 | 40.565 | 78.466 | 163 | 0.61 | 0.16 |
| Cd | 1 | 2.193 | 13.085 | 40.583 | 78.476 | 165 | 0.62 | 0.16 |
| Cd | 1 | 2.165 | 13.035 | 40.664 | 78.521 | 173 | 0.64 | 0.16 |
| Cd | 1 | 2.174 | 13.162 | 40.605 | 78.488 | 167 | 0.62 | 0.16 |
| Cd | 1 | 2.201 | 13.072 | 40.570 | 78.469 | 164 | 0.61 | 0.16 |
| Cd | 1 | 2.174 | 13.107 | 40.591 | 78.480 | 166 | 0.62 | 0.16 |
| Cd | 1 | 2.184 | 13.030 | 40.565 | 78.467 | 163 | 0.61 | 0.16 |
| Cd | 1 | 2.196 | 13.083 | 40.579 | 78.474 | 165 | 0.61 | 0.16 |
| Cd | 1 | 2.188 | 13.325 | 40.740 | 78.560 | 180 | 0.67 | 0.17 |
| Ba | 1 | 2.775 | 9.260 | 39.662 | 78.003 | 98 | 0.25 | 0.06 |
| Ba | 1 | 2.815 | 8.914 | 39.572 | 77.956 | 87 | 0.22 | 0.06 |
| Ba | 1 | 2.776 | 9.108 | 39.606 | 77.973 | 91 | 0.23 | 0.06 |
| Ba | 1 | 2.769 | 9.288 | 39.666 | 78.005 | 98 | 0.25 | 0.06 |
| Ba | 1 | 2.822 | 8.875 | 39.565 | 77.953 | 87 | 0.22 | 0.06 |
| Ba | 1 | 2.801 | 9.051 | 39.596 | 77.969 | 90 | 0.23 | 0.06 |

### Limits

As a test, six supercells were drawn from the harmonic phonons' own distribution of displacements, with zero-point motion. This is the rms force that the harmonic constants miss in them, as a share of the whole, at the first of 100, 300 and 600 K where it passes 40%. The test's supercell is smaller than the phonons', and has harmonic constants of its own. A large share need not shift an element's mean frequency much.

| T (K) | All atoms of F3 | O | Mg | Zn | Cd | Ba |
| --- | --- | --- | --- | --- | --- | --- |
| 600 | 38% | 38% | 35% | 38% | 37% | 50% |

The motion is harmonic, so the peaks are symmetric. These values have no error bar of their own. For Ba in F3 50% of the rms force isn't harmonic at 600 K, so that element's motion is rough from there. No separate long-range electric term is added to the phonons, so the splitting of longitudinal from transverse optical modes is missing at Γ and rough near it. Neutrons are strongly absorbed by natural Cd, and that absorption is left out.

## Optical properties of BaMgZnCd2O5 in polymorph F3

Values are for ordering S1 (P1) alone. It stands for 97% of this polymorph's weight at 300 K, which includes any orderings that have no DFT of their own or relax to nearly the same structure.

#### Set-up

The cell has 60 atoms, and these vectors in Å, which fix the axes x, y and z and all fractional coordinates: a₁ = (5.7439, -0.0110, -0.0010); a₂ = (1.4837, 5.5548, 0.0006); a₃ = (1.7973, 1.3886, 26.1764). The ground state is that of r²SCAN+rVV10 in VASP, at 600 eV on a 3×3×1 mesh, with 468 valence electrons.

```
       N       E                     dE             d eps       ncg     rms          rms(c)
DAV:   1    -0.769051120721E+03   -0.76905E+03   -0.13900E+01  4624   0.204E+01    0.568E+00
DAV:   2    -0.768844282953E+03    0.20684E+00   -0.12034E+00  4472   0.154E+01    0.226E+00
DAV:   3    -0.768832063270E+03    0.12220E-01   -0.19511E-01  4976   0.398E+00    0.893E-01
DAV:   4    -0.768831907420E+03    0.15585E-03   -0.37072E-02  5360   0.211E+00    0.274E-01
DAV:   5    -0.768832154401E+03   -0.24698E-03   -0.76201E-03  4848   0.753E-01    0.148E-01
DAV:   6    -0.768832161613E+03   -0.72113E-05   -0.14632E-03  4936   0.348E-01    0.466E-02
DAV:   7    -0.768832166691E+03   -0.50785E-05   -0.24523E-04  3744   0.261E-01    0.247E-02
DAV:   8    -0.768832161428E+03    0.52626E-05   -0.75678E-05  2768   0.100E-01
   1 F= -.76883216E+03 E0= -.76883216E+03  d E =-.418543E-25
```

Its density was then held while many empty bands were found on other meshes. ε₂ is the sum of the squared dipoles of all the vertical transitions at each energy, broadened by Gaussians of 0.1 eV, since tetrahedra need too much memory in so large a cell. This treats electrons and holes as independent, so it has no excitons, no local fields and no transitions that need a phonon. These are the optical run's main settings.

```
ENCUT = 600
NBANDS = 471
ISMEAR = 0
SIGMA = 0.1
METAGGA = R2SCAN
LUSE_VDW = True
BPARAM = 11.95
CPARAM = 0.0093
ICHARG = 11
LOPTICS = True
OMEGAMAX = 120
NEDOS = 12001
CSHIFT = 1e-06
```

#### Convergence

Both meshes are moved off Γ by half a step, along each axis that has more than one point. A point that lies right on a light band's edge gives that edge too much weight, and here the edge is at Γ.

On the 4×4×1 mesh VASP's real part begins with the static tensor:

```
  frequency dependent      REAL DIELECTRIC FUNCTION (independent particle, no local field effects) density-density
     E(ev)        X           Y           Z
    0.000000    4.179643    4.156586    4.335637
```

On the 5×5×1 mesh VASP's real part begins with the static tensor:

```
  frequency dependent      REAL DIELECTRIC FUNCTION (independent particle, no local field effects) density-density
     E(ev)        X           Y           Z
    0.000000    4.197379    4.171836    4.342109
```

| Mesh | Distinct points | Bands | Complete to (eV) | Least direct gap (eV) | ε₁(0) along x | Along y | Along z | Mean |
| --- | --- | --- | --- | --- | --- | --- | --- | --- |
| 4×4×1 | 8 | 480 | 21.7 | 1.383 | 4.179 | 4.156 | 4.335 | 4.223 |
| 5×5×1 | 13 | 480 | 21.87 | 1.208 | 4.197 | 4.172 | 4.341 | 4.237 |

A run is complete up to its top band's lowest level, measured from the valence top. VASP rounds the number of bands up to suit its processors, so two meshes can have unlike numbers. The finer mesh is the one used from here on. As a check, the static limit was also summed directly from the dipoles at the mesh's points, as ε = 1 + (8π e²/V) Σ w r²/ΔE, where r² is the squared dipole as a mean over x, y and z, with e² = 14.400 eV Å, V = 835.62 Å³ and w each point's weight with its spins. That gives 4.236, against 4.237 from VASP. Up to 19 eV, where both runs are complete, this sum is 4.030 on the coarser mesh and 4.044 on the finer. The table shows how this sum and the oscillator strengths build up with the transitions' energy.

| Up to (eV) | ε₁(0) so far | Electrons' worth of strength |
| --- | --- | --- |
| 2 | 1.056 | 0.11 |
| 3 | 1.265 | 0.90 |
| 4 | 1.561 | 3.09 |
| 5 | 1.860 | 6.73 |
| 6 | 2.155 | 12.17 |
| 7 | 2.452 | 19.81 |
| 8 | 2.692 | 27.95 |
| 9 | 2.899 | 37.06 |
| 10 | 3.128 | 49.55 |
| 12 | 3.481 | 75.06 |
| 14 | 3.681 | 95.51 |
| 16 | 3.867 | 120.91 |
| 18 | 3.997 | 143.62 |
| 20 | 4.106 | 167.69 |
| 22 | 4.169 | 184.14 |
| 24 | 4.198 | 193.30 |
| 26 | 4.217 | 200.40 |
| 28 | 4.229 | 205.70 |
| 30 | 4.234 | 208.36 |
| all | 4.236 | 210.00 |

A complete set of bands would give about the cell's 468 electrons, so 258 are missing, all in transitions above 21.87 eV. One electron's strength at the energy ΔE adds (4π e² ħ²/mV)/ΔE² = 1.65 eV²/ΔE² to the static permittivity. So the permittivity here is too low, by at most 258 × 1.65/21.87² = 0.89, and by less as far as those transitions lie higher.

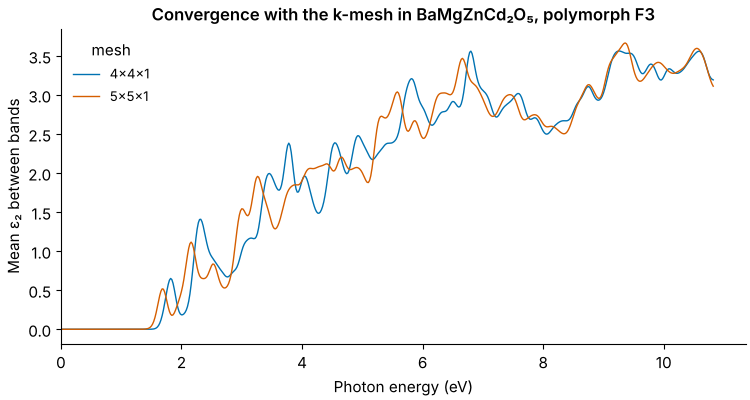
The mean ε₂ of transitions between bands on each k-mesh, as calculated, with no shift and no further smoothing.

#### The gap

The band edges were sought on the finer mesh and in a further run at the held density, at Γ and at the band edges' own points. These are VASP's levels in eV round the gap, where the edges and the least direct gap lie.

```
 k-point     2 :       0.0000    0.0000    0.0000
  band No.  band energies     occupation
    233       4.4388      2.00000
    234       4.4798      2.00000
    235       5.3114      0.00000
    236       5.9471      0.00000
```

So r²SCAN+rVV10 has the valence top at Γ and the conduction bottom at Γ, and its gap is 5.3114 − 4.4798 = 0.832 eV. The least direct gap is 0.832 eV, at Γ.

A semilocal functional tends to make gaps too narrow, so the levels were calculated again in the hybrid HSE06. A gap needs fewer k-points than a spectrum does. It was run at 500 eV on a 3×3×1 mesh, with the band edges' own points added at no weight where the mesh lacks them. r²SCAN was run first with the same settings and no rVV10, to give the starting orbitals and a gap to compare with.

```
 k-point     1 :       0.0000    0.0000    0.0000
  band No.  band energies     occupation
    233       4.4586      2.00000
    234       4.4998      2.00000
    235       5.3712      0.00000
    236       6.0029      0.00000
```

Its gap is 5.3712 − 4.4998 = 0.871 eV, and its least direct gap among these few points 0.871 eV. The hybrid then took these settings and cycles.

```
ENCUT = 500
NBANDS = 256
GGA = PE
LHFCALC = True
HFSCREEN = 0.20787
PRECFOCK = Fast
```

```
       N       E                     dE             d eps       ncg     rms          rms(c)
DAV:   1    -0.367788078672E+03   -0.36779E+03   -0.78106E+00  3904   0.383E+01    0.323E+00
DAV:   2    -0.367960980775E+03   -0.17290E+00   -0.13934E+00  4016   0.496E+00    0.289E+00
DAV:   3    -0.367961376102E+03   -0.39533E-03   -0.85120E-02  4240   0.234E+00    0.207E+00
DAV:   4    -0.367959757840E+03    0.16183E-02   -0.21107E-02  3472   0.129E+00    0.156E+00
DAV:   5    -0.367959123224E+03    0.63462E-03   -0.23422E-03  1824   0.460E-01    0.116E+00
DAV:   6    -0.367958770628E+03    0.35260E-03   -0.25640E-03  1872   0.263E-01    0.865E-01
DAV:   7    -0.367958577362E+03    0.19327E-03   -0.96620E-04  1536   0.199E-01
   1 F= -.36795858E+03 E0= -.36795858E+03  d E =-.203050E-12
```

These are its levels at every point that was run.

```
 k-point     1 :       0.0000    0.0000    0.0000
  band No.  band energies     occupation
    233       3.7918      2.00000
    234       3.8286      2.00000
    235       5.5270      0.00000
    236       6.1709      0.00000
 k-point     2 :       0.3333    0.0000    0.0000
  band No.  band energies     occupation
    233       3.2874      2.00000
    234       3.4420      2.00000
    235       6.7478      0.00000
    236       7.1056      0.00000
 k-point     3 :       0.0000    0.3333    0.0000
  band No.  band energies     occupation
    233       3.2869      2.00000
    234       3.4420      2.00000
    235       6.7487      0.00000
    236       7.1067      0.00000
 k-point     4 :       0.3333    0.3333    0.0000
  band No.  band energies     occupation
    233       3.1330      2.00000
    234       3.3311      2.00000
    235       7.3720      0.00000
    236       7.6585      0.00000
 k-point     5 :      -0.3333    0.3333    0.0000
  band No.  band energies     occupation
    233       3.5224      2.00000
    234       3.5340      2.00000
    235       7.8868      0.00000
    236       8.0911      0.00000
```

The valence top lies at Γ and the conduction bottom at Γ, so the gap is 5.5270 − 3.8286 = 1.698 eV. Among these points the least direct gap is 1.698 eV, at Γ. At the same settings the hybrid thus changes the gap by +0.827 eV. Those settings, with no rVV10, a lower cutoff and fewer points, take the gap from r²SCAN+rVV10's 0.832 to 0.871 eV, which no error bar here covers. Against the gap of the spectrum's own bands, HSE06's lies 1.6984 − 0.8316 = 0.8668 eV higher. Moving all their empty levels up by that puts their least direct gap at 0.832 + 0.867 = 1.70 eV.

For an error bar both were run again on a 2×2×1 mesh. First r²SCAN, then HSE06:

```
 k-point     1 :       0.0000    0.0000    0.0000
  band No.  band energies     occupation
    233       4.4766      2.00000
    234       4.5133      2.00000
    235       5.3777      0.00000
    236       6.0087      0.00000
```

```
 k-point     1 :       0.0000    0.0000    0.0000
  band No.  band energies     occupation
    233       3.8069      2.00000
    234       3.8392      2.00000
    235       5.5416      0.00000
    236       6.1841      0.00000
```

Here the gaps are 5.3777 − 4.5133 = 0.864 eV and 5.5416 − 3.8392 = 1.702 eV, so the hybrid's change is +0.838 eV. HSE06's gaps on the two meshes differ by |1.6984 − 1.7024| = 0.0040 eV.

Heavy atoms' orbitals make up part of the band edges, so r²SCAN was also run with spinors and spin–orbit coupling, self-consistently on a 2×2×1 mesh with the band edges' own points added. Without the coupling it gave edges that are already printed above. These are the edges with it, where each level holds one electron.

```
 k-point     1 :       0.0000    0.0000    0.0000
  band No.  band energies     occupation
    465       4.4811      1.00000
    466       4.4812      1.00000
    467       4.5162      1.00000
    468       4.5162      1.00000
    469       5.3787      0.00000
    470       5.3787      0.00000
    471       6.0091      0.00000
    472       6.0091      0.00000
```

The gap goes from 5.3777 − 4.5133 = 0.864 eV to 5.3787 − 4.5162 = 0.862 eV, a change of -0.002 eV. Added to HSE06's gap, that gives 1.70 eV. The spectrum below leaves the coupling out.

#### Which transitions are allowed

A transition's oscillator strength along an axis is f = ΔE |r|² / (ħ²/2m), with r the dipole between its two states, read from VASP's file WAVEDER. It is added up over degenerate levels, for one spin. ħ²/2m is 3.810 eV Å². Here and below, physical constants are CODATA's. V1 is the highest filled band and C1 the lowest empty one. Here a transition counts as allowed if f reaches 0.05 along some axis, as forbidden if it stays under 0.001, and as weak in between. These are the lowest at the points of the further run, among those from at most the 11 highest filled bands to at most the 7 lowest empty ones, with r²SCAN+rVV10's own energies.

At (-0.1, 0.1, 0):

| ΔE (eV) | From | To | r² along x, y, z (Å²) | f along x | f along y | f along z | Kind |
| --- | --- | --- | --- | --- | --- | --- | --- |
| 1.208 | V1 (O p 75% and Cd d 23%) | C1 (Cd s 40%, O p 32% and O s 16%) | 0.0001, 0.0000, 0.0000 | 0.0000 | 0.0000 | 0.0000 | forbidden |
| 1.244 | V2 (O p 75% and Cd d 23%) | C1 (Cd s 40%, O p 32% and O s 16%) | 0.0000, 0.0001, 0.0001 | 0.0000 | 0.0000 | 0.0000 | forbidden |
| 1.516 | V3 (O p 75% and Cd d 18%) | C1 (Cd s 40%, O p 32% and O s 16%) | 0.0011, 0.0021, 0.0046 | 0.0005 | 0.0008 | 0.0018 | weak |
| 1.681 | V4 (O p 73% and Zn d 24%) | C1 (Cd s 40%, O p 32% and O s 16%) | 0.0013, 0.0019, 0.0001 | 0.0006 | 0.0009 | 0.0001 | forbidden |
| 1.725 | V1 (O p 75% and Cd d 23%) | C2 (O p 37%, Cd s 35% and O s 14%) | 0.0000, 0.0000, 0.0000 | 0.0000 | 0.0000 | 0.0000 | forbidden |
| 1.762 | V2 (O p 75% and Cd d 23%) | C2 (O p 37%, Cd s 35% and O s 14%) | 0.0000, 0.0002, 0.0000 | 0.0000 | 0.0001 | 0.0000 | forbidden |
| 1.791 | V5 (O p 75% and Cd d 21%) | C1 (Cd s 40%, O p 32% and O s 16%) | 0.0037, 0.0007, 0.0120 | 0.0018 | 0.0003 | 0.0056 | weak |
| 1.861 | V6 (O p 88%) | C1 (Cd s 40%, O p 32% and O s 16%) | 0.0435, 0.0252, 0.0314 | 0.0213 | 0.0123 | 0.0154 | weak |
| 1.927 | V7 (O p 87%) | C1 (Cd s 40%, O p 32% and O s 16%) | 0.0279, 0.0190, 0.0109 | 0.0141 | 0.0096 | 0.0055 | weak |
| 1.988 | V8 (O p 84%) | C1 (Cd s 40%, O p 32% and O s 16%) | 0.1909, 0.3189, 0.0289 | 0.0996 | 0.1664 | 0.0151 | allowed |
| 2.005 | V9 (O p 87%) | C1 (Cd s 40%, O p 32% and O s 16%) | 0.0500, 0.0855, 0.0004 | 0.0263 | 0.0450 | 0.0002 | weak |
| 2.034 | V3 (O p 75% and Cd d 18%) | C2 (O p 37%, Cd s 35% and O s 14%) | 0.0000, 0.0001, 0.0001 | 0.0000 | 0.0001 | 0.0001 | forbidden |

At Γ:

| ΔE (eV) | From | To | r² along x, y, z (Å²) | f along x | f along y | f along z | Kind |
| --- | --- | --- | --- | --- | --- | --- | --- |
| 0.832 | V1 (O p 75% and Cd d 23%) | C1 (Cd s 44%, O p 24% and O s 20%) | 0.0000, 0.0002, 0.0000 | 0.0000 | 0.0001 | 0.0000 | forbidden |
| 0.873 | V2 (O p 75% and Cd d 23%) | C1 (Cd s 44%, O p 24% and O s 20%) | 0.0001, 0.0009, 0.0001 | 0.0000 | 0.0002 | 0.0000 | forbidden |
| 1.148 | V3 (O p 75% and Cd d 18%) | C1 (Cd s 44%, O p 24% and O s 20%) | 0.0001, 0.0007, 0.0100 | 0.0000 | 0.0002 | 0.0030 | weak |
| 1.307 | V4 (O p 73% and Zn d 23%) | C1 (Cd s 44%, O p 24% and O s 20%) | 0.0007, 0.0306, 0.0000 | 0.0002 | 0.0105 | 0.0000 | weak |
| 1.397 | V5 (O p 86%) | C1 (Cd s 44%, O p 24% and O s 20%) | 0.5509, 0.8652, 0.0000 | 0.2019 | 0.3171 | 0.0000 | allowed |
| 1.439 | V6 (O p 74% and Cd d 22%) | C1 (Cd s 44%, O p 24% and O s 20%) | 0.0033, 0.0322, 0.0131 | 0.0013 | 0.0122 | 0.0050 | weak |
| 1.466 | V7 (O p 89%) | C1 (Cd s 44%, O p 24% and O s 20%) | 0.8136, 1.6272, 0.0000 | 0.3130 | 0.6260 | 0.0000 | allowed |
| 1.467 | V1 (O p 75% and Cd d 23%) | C2 (O p 36%, Cd s 35% and O s 15%) | 0.0000, 0.0000, 0.0000 | 0.0000 | 0.0000 | 0.0000 | forbidden |
| 1.473 | V8 (O p 90%) | C1 (Cd s 44%, O p 24% and O s 20%) | 0.2673, 0.0603, 0.0136 | 0.1033 | 0.0233 | 0.0053 | allowed |
| 1.508 | V2 (O p 75% and Cd d 23%) | C2 (O p 36%, Cd s 35% and O s 15%) | 0.0000, 0.0005, 0.0000 | 0.0000 | 0.0002 | 0.0000 | forbidden |
| 1.533 | V9 (O p 90%) | C1 (Cd s 44%, O p 24% and O s 20%) | 0.0721, 0.1127, 0.0000 | 0.0290 | 0.0453 | 0.0000 | weak |
| 1.661 | V10 (O p 86%) | C1 (Cd s 44%, O p 24% and O s 20%) | 0.0039, 0.0002, 0.0061 | 0.0017 | 0.0001 | 0.0027 | weak |

The lowest transition, at Γ, goes from O p 75% and Cd d 23% to Cd s 44%, O p 24% and O s 20%. It is forbidden. The lowest allowed one at the points listed lies 0.565 eV higher, at Γ.

#### The spectrum

These are rows of VASP's imaginary part, every 0.1 eV and then every 0.5, on the 5×5×1 mesh, from just under the gap, before any shift.

```
  frequency dependent IMAGINARY DIELECTRIC FUNCTION (independent particle, no local field effects) density-density
     E(ev)      X         Y         Z
    0.600000    0.000000    0.000000    0.000000
    0.700000    0.000000    0.000000    0.000000
    0.800000    0.000000    0.000000    0.000000
    0.900000    0.000000    0.000000    0.000000
    1.000000    0.000001    0.000001    0.000000
    1.100000    0.000035    0.000034    0.000014
    1.200000    0.000181    0.000173    0.000091
    1.300000    0.000218    0.000202    0.000256
    1.400000    0.002114    0.002960    0.003078
    1.500000    0.038804    0.069452    0.007970
    1.600000    0.295523    0.508717    0.006856
    1.700000    0.555772    0.939735    0.028431
    1.800000    0.249277    0.389409    0.100933
    1.900000    0.172524    0.192394    0.332552
    2.000000    0.341849    0.408709    0.723434
    2.100000    0.492535    0.560489    1.791603
    2.200000    0.642144    0.662961    1.812363
    2.300000    0.520884    0.563555    0.988083
    2.400000    0.528486    0.660840    0.782671
    2.500000    0.761203    0.942720    0.753858
    2.600000    0.736002    0.905447    0.489772
    2.700000    0.591912    0.697137    0.294850
    2.800000    0.736623    0.738995    0.429758
    2.900000    1.012926    1.015465    1.323763
    3.000000    1.457902    1.363949    1.751253
    3.100000    1.492102    1.358354    1.568221
    3.200000    1.535574    1.428886    2.418259
    3.300000    1.977502    1.644222    2.123355
    3.400000    2.083074    1.660157    1.114442
    3.500000    1.617630    1.417553    1.068255
    3.600000    1.388043    1.192255    1.408361
    3.700000    1.908294    1.558055    1.299275
    3.800000    2.264393    1.853368    1.323349
    3.900000    2.219913    1.873415    1.425220
    4.000000    2.358114    1.972861    1.410436
    4.100000    2.493831    2.097226    1.608134
    4.200000    2.289311    1.885020    1.974783
    4.300000    2.000591    1.663535    2.608272
    4.400000    1.891533    1.659103    2.816977
    4.500000    1.940370    1.686124    2.461000
    4.600000    1.929492    1.612292    2.857090
    4.700000    1.818402    1.458031    3.228182
    4.800000    1.704919    1.484908    2.926681
    4.900000    1.777924    1.594408    2.800635
    5.000000    1.631069    1.550985    2.829567
    5.100000    1.532363    1.544052    2.589187
    5.200000    2.079576    2.049498    2.778143
    5.300000    2.501000    2.408245    3.292054
    5.400000    2.449048    2.358945    3.331277
    5.500000    2.583774    2.597012    3.485647
    5.600000    2.695231    2.881549    3.519129
    5.700000    2.257055    2.445649    3.241842
    5.800000    2.230858    2.329287    3.175045
    5.900000    2.489382    2.467778    2.968921
    6.000000    2.368086    2.270070    2.696491
    6.100000    2.545256    2.420756    2.752007
    6.200000    2.768097    2.642057    3.251766
    6.300000    2.999299    2.811033    3.276320
    6.400000    3.121368    2.889013    3.053371
    6.500000    3.022917    2.768420    3.270297
    6.600000    3.348811    3.026870    3.658480
    6.700000    3.411263    3.226084    3.612309
    6.800000    3.011439    2.929200    3.596131
    6.900000    2.937828    2.804423    3.577333
    7.000000    2.943667    2.905435    3.022943
    7.100000    2.852252    2.858136    2.556375
    7.200000    2.900189    2.912602    2.423182
    7.300000    3.078703    3.143630    2.440208
    7.400000    3.157055    3.223235    2.575526
    7.500000    3.195023    3.186559    2.591061
    7.600000    2.908519    2.973138    2.493054
    7.700000    2.704949    2.831932    2.502637
    7.800000    2.760110    2.854437    2.594306
    7.900000    2.800403    2.818367    2.589872
    8.000000    2.583496    2.698530    2.603560
    8.100000    2.509186    2.710474    2.592416
    8.200000    2.518161    2.689224    2.531156
    8.300000    2.486923    2.667538    2.392155
    8.400000    2.536516    2.740489    2.306502
    8.500000    2.852932    3.043072    2.307949
    8.600000    3.114412    3.339532    2.366640
    8.700000    3.211124    3.481649    2.547432
    8.800000    3.160307    3.352637    2.795422
    8.900000    2.987011    3.062948    2.843293
    9.000000    3.207939    3.161642    2.875714
    9.100000    3.701699    3.523240    2.965498
    9.200000    3.778023    3.811239    2.913494
    9.300000    3.813055    4.056073    2.998865
    9.400000    3.827998    3.932195    3.147006
    9.500000    3.422407    3.508732    3.027434
    9.600000    3.196754    3.362381    2.955649
    9.700000    3.200922    3.525996    3.001895
    9.800000    3.272122    3.706230    3.129667
    9.900000    3.288043    3.685813    3.298516
   10.000000    3.183141    3.482503    3.427351
   10.100000    3.014931    3.359265    3.489409
   10.200000    2.968422    3.305075    3.580852
   10.300000    3.003465    3.310932    3.695033
   10.400000    3.105584    3.441761    3.753886
   10.500000    3.287508    3.621430    3.792191
   10.600000    3.348575    3.700960    3.642041
   10.700000    3.240466    3.484000    3.433564
   10.800000    3.005627    3.120048    3.306522
   11.000000    3.023788    3.033535    3.195632
   11.500000    2.576453    2.445490    2.756012
   12.000000    2.370522    2.247783    2.392205
   12.500000    2.082423    2.037135    2.022611
   13.000000    2.031748    2.097834    1.922729
   13.500000    2.052119    2.067827    2.007173
   14.000000    1.960654    1.926095    2.141726
   14.500000    2.062303    2.060435    1.955003
   15.000000    2.383520    2.439897    2.254401
   15.500000    2.220090    2.351267    1.991944
   16.000000    1.850328    1.865400    1.917353
   16.500000    1.614088    1.600713    1.863477
   17.000000    1.704272    1.663980    1.827725
   17.500000    1.744767    1.515478    1.523505
   18.000000    1.567071    1.427154    1.490162
   18.500000    1.278767    1.253239    1.191333
   19.000000    1.358713    1.372778    1.410917
   19.500000    2.058189    1.732110    2.167825
   20.000000    2.356665    2.285618    1.493936
   20.500000    1.339421    1.332908    1.155312
   21.000000    0.881579    0.895187    0.869625
   21.500000    0.662469    0.660706    0.783294
```

Every transition under 30 eV was moved up by the 0.867 eV that brings the gap to HSE06's, with its dipole kept, and ε₁ was found again. That takes the mean static permittivity from 4.24 to 3.85, with principal values from 3.74 to 3.94.

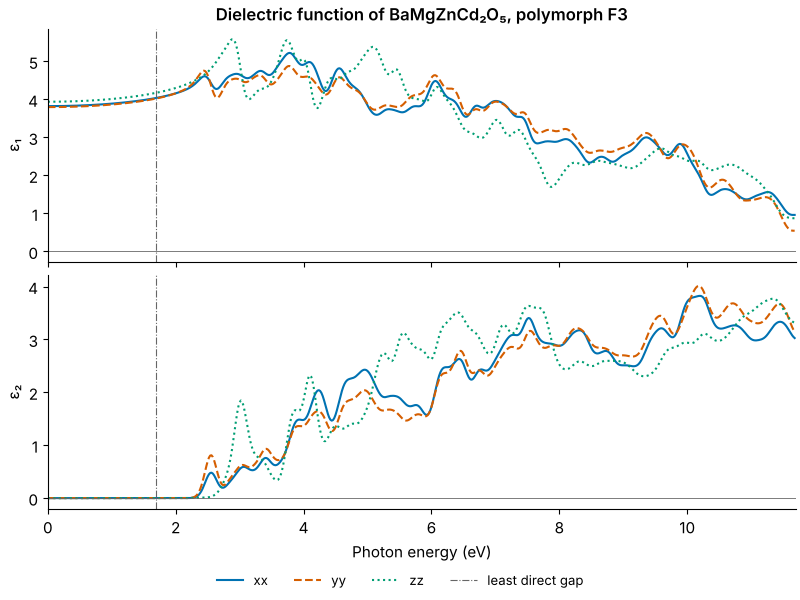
The real (top) and imaginary (bottom) diagonal parts of the dielectric tensor from independent transitions in r²SCAN+rVV10, moved up by 0.87 eV to HSE06's gap, smoothed by 0.05 eV.

The table gives the tensor that results, in the axes above, each value as a mean over 0.02 eV. The complex index is n + ik = √ε, the absorption coefficient is α = 4πk/λ, and the reflectance face on is |(√ε − 1)/(√ε + 1)|². In the table n, k and α are those of the mean of the tensor's diagonal, and R is the mean over its three principal polarisations.

| Energy (eV) | ε₁ xx | ε₁ yy | ε₁ zz | ε₁ xy | ε₁ xz | ε₁ yz | ε₂ xx | ε₂ yy | ε₂ zz | ε₂ xy | ε₂ xz | ε₂ yz | n | k | α (1/µm) | R (%) |
| --- | --- | --- | --- | --- | --- | --- | --- | --- | --- | --- | --- | --- | --- | --- | --- | --- |
| 0.0 | 3.82 | 3.80 | 3.94 | 0.07 | 0.00 | 0.00 | 0.00 | 0.00 | 0.00 | 0.00 | 0.00 | 0.00 | 1.963 | 0.000 | 0.00 | 10.6 |
| 0.5 | 3.84 | 3.81 | 3.96 | 0.07 | 0.00 | 0.00 | 0.00 | 0.00 | 0.00 | 0.00 | 0.00 | 0.00 | 1.967 | 0.000 | 0.00 | 10.6 |
| 0.7 | 3.85 | 3.83 | 3.97 | 0.07 | 0.00 | 0.00 | 0.00 | 0.00 | 0.00 | 0.00 | 0.00 | 0.00 | 1.971 | 0.000 | 0.00 | 10.7 |
| 0.8 | 3.86 | 3.84 | 3.98 | 0.07 | 0.00 | 0.00 | 0.00 | 0.00 | 0.00 | 0.00 | 0.00 | 0.00 | 1.974 | 0.000 | 0.00 | 10.7 |
| 0.9 | 3.88 | 3.85 | 4.00 | 0.07 | 0.00 | 0.00 | 0.00 | 0.00 | 0.00 | 0.00 | 0.00 | 0.00 | 1.977 | 0.000 | 0.00 | 10.8 |
| 1.0 | 3.89 | 3.86 | 4.01 | 0.06 | 0.00 | 0.00 | 0.00 | 0.00 | 0.00 | 0.00 | 0.00 | 0.00 | 1.980 | 0.000 | 0.00 | 10.8 |
| 1.1 | 3.90 | 3.88 | 4.03 | 0.06 | 0.00 | 0.00 | 0.00 | 0.00 | 0.00 | 0.00 | 0.00 | 0.00 | 1.984 | 0.000 | 0.00 | 10.9 |
| 1.2 | 3.92 | 3.90 | 4.04 | 0.06 | 0.00 | 0.00 | 0.00 | 0.00 | 0.00 | 0.00 | 0.00 | 0.00 | 1.988 | 0.000 | 0.00 | 10.9 |
| 1.3 | 3.94 | 3.92 | 4.07 | 0.06 | 0.00 | 0.00 | 0.00 | 0.00 | 0.00 | 0.00 | 0.00 | 0.00 | 1.993 | 0.000 | 0.00 | 11.0 |
| 1.4 | 3.96 | 3.94 | 4.09 | 0.06 | 0.00 | 0.00 | 0.00 | 0.00 | 0.00 | 0.00 | 0.00 | 0.00 | 1.999 | 0.000 | 0.00 | 11.1 |
| 1.5 | 3.98 | 3.96 | 4.11 | 0.06 | 0.00 | 0.00 | 0.00 | 0.00 | 0.00 | 0.00 | 0.00 | 0.00 | 2.005 | 0.000 | 0.00 | 11.2 |
| 1.6 | 4.01 | 3.99 | 4.14 | 0.05 | 0.00 | 0.00 | 0.00 | 0.00 | 0.00 | 0.00 | 0.00 | 0.00 | 2.012 | 0.000 | 0.00 | 11.3 |
| 1.7 | 4.04 | 4.02 | 4.17 | 0.05 | 0.00 | 0.00 | 0.00 | 0.00 | 0.00 | 0.00 | 0.00 | 0.00 | 2.020 | 0.000 | 0.00 | 11.4 |
| 1.8 | 4.07 | 4.06 | 4.21 | 0.05 | 0.00 | 0.00 | 0.00 | 0.00 | 0.00 | 0.00 | 0.00 | 0.00 | 2.029 | 0.000 | 0.00 | 11.5 |
| 1.9 | 4.11 | 4.11 | 4.25 | 0.04 | 0.00 | 0.00 | 0.00 | 0.00 | 0.00 | 0.00 | 0.00 | 0.00 | 2.039 | 0.000 | 0.00 | 11.7 |
| 2.0 | 4.16 | 4.16 | 4.30 | 0.03 | 0.00 | 0.00 | 0.00 | 0.00 | 0.00 | 0.00 | 0.00 | 0.00 | 2.051 | 0.000 | 0.00 | 11.9 |
| 2.1 | 4.21 | 4.22 | 4.35 | 0.01 | 0.00 | 0.00 | 0.00 | 0.00 | 0.00 | 0.00 | 0.00 | 0.00 | 2.065 | 0.000 | 0.00 | 12.1 |
| 2.2 | 4.28 | 4.31 | 4.42 | -0.02 | 0.00 | 0.01 | 0.00 | 0.00 | 0.00 | 0.00 | 0.00 | 0.00 | 2.083 | 0.000 | 0.00 | 12.3 |
| 2.3 | 4.39 | 4.47 | 4.49 | -0.10 | 0.00 | 0.01 | 0.01 | 0.01 | 0.01 | -0.01 | 0.00 | 0.00 | 2.110 | 0.002 | 0.04 | 12.7 |
| 2.4 | 4.58 | 4.74 | 4.58 | -0.26 | 0.01 | 0.01 | 0.09 | 0.17 | 0.01 | -0.12 | 0.00 | 0.00 | 2.154 | 0.021 | 0.50 | 13.4 |
| 2.5 | 4.62 | 4.74 | 4.71 | -0.20 | 0.01 | 0.01 | 0.45 | 0.77 | 0.01 | -0.58 | 0.00 | 0.00 | 2.169 | 0.095 | 2.40 | 13.8 |
| 2.6 | 4.24 | 4.02 | 4.90 | 0.44 | 0.02 | 0.02 | 0.48 | 0.80 | 0.04 | -0.60 | 0.01 | 0.02 | 2.097 | 0.105 | 2.77 | 12.9 |
| 2.7 | 4.33 | 4.09 | 5.16 | 0.48 | 0.01 | 0.00 | 0.16 | 0.22 | 0.17 | -0.11 | 0.04 | 0.03 | 2.128 | 0.043 | 1.18 | 13.0 |
| 2.8 | 4.58 | 4.47 | 5.39 | 0.31 | -0.02 | -0.03 | 0.24 | 0.28 | 0.43 | -0.08 | 0.04 | 0.04 | 2.195 | 0.072 | 2.03 | 14.0 |
| 2.9 | 4.66 | 4.54 | 5.71 | 0.37 | -0.05 | -0.07 | 0.38 | 0.45 | 1.01 | 0.00 | 0.02 | -0.01 | 2.234 | 0.137 | 4.03 | 14.6 |
| 3.0 | 4.68 | 4.54 | 5.02 | 0.15 | -0.06 | 0.01 | 0.57 | 0.63 | 2.03 | 0.11 | -0.05 | -0.07 | 2.192 | 0.245 | 7.46 | 14.6 |
| 3.1 | 4.53 | 4.41 | 3.93 | 0.02 | 0.03 | 0.04 | 0.60 | 0.60 | 1.50 | -0.09 | -0.04 | 0.01 | 2.083 | 0.216 | 6.79 | 12.9 |
| 3.2 | 4.61 | 4.56 | 4.07 | 0.11 | -0.01 | -0.01 | 0.51 | 0.59 | 0.88 | -0.29 | 0.02 | 0.02 | 2.106 | 0.156 | 5.05 | 13.0 |
| 3.3 | 4.77 | 4.66 | 4.27 | 0.31 | -0.03 | -0.02 | 0.59 | 0.73 | 0.75 | -0.32 | -0.03 | -0.03 | 2.144 | 0.161 | 5.40 | 13.5 |
| 3.4 | 4.69 | 4.54 | 4.27 | 0.46 | 0.02 | 0.03 | 0.82 | 1.00 | 0.68 | -0.29 | -0.04 | -0.03 | 2.130 | 0.196 | 6.74 | 13.4 |
| 3.5 | 4.62 | 4.34 | 4.46 | 0.54 | 0.03 | 0.02 | 0.64 | 0.81 | 0.41 | -0.11 | 0.00 | 0.00 | 2.120 | 0.146 | 5.17 | 13.1 |
| 3.6 | 4.90 | 4.54 | 4.91 | 0.50 | 0.02 | 0.03 | 0.62 | 0.70 | 0.28 | -0.12 | 0.01 | 0.01 | 2.190 | 0.122 | 4.44 | 14.0 |
| 3.7 | 5.12 | 4.80 | 5.59 | 0.63 | 0.01 | 0.00 | 0.79 | 0.77 | 0.68 | -0.09 | 0.03 | 0.04 | 2.280 | 0.164 | 6.14 | 15.4 |
| 3.8 | 5.28 | 4.92 | 5.48 | 0.77 | -0.04 | -0.03 | 1.21 | 1.20 | 1.60 | 0.04 | 0.06 | 0.03 | 2.305 | 0.290 | 11.17 | 16.2 |
| 3.9 | 4.98 | 4.63 | 4.91 | 0.73 | -0.13 | -0.08 | 1.52 | 1.39 | 1.66 | 0.31 | -0.04 | -0.02 | 2.227 | 0.342 | 13.54 | 15.3 |
| 4.0 | 4.87 | 4.58 | 5.19 | 0.61 | 0.00 | 0.00 | 1.44 | 1.33 | 1.74 | 0.35 | -0.16 | -0.13 | 2.235 | 0.336 | 13.64 | 15.4 |
| 4.1 | 5.05 | 4.61 | 4.48 | 0.56 | 0.10 | 0.11 | 1.66 | 1.51 | 2.56 | 0.48 | -0.06 | -0.04 | 2.214 | 0.432 | 17.95 | 15.9 |
| 4.2 | 4.76 | 4.40 | 3.59 | 0.42 | 0.09 | 0.06 | 2.06 | 1.66 | 1.71 | 0.43 | 0.00 | 0.03 | 2.106 | 0.430 | 18.30 | 14.3 |
| 4.3 | 4.23 | 4.15 | 4.09 | 0.45 | 0.06 | 0.04 | 2.00 | 1.62 | 0.99 | 0.46 | 0.04 | 0.03 | 2.072 | 0.371 | 16.19 | 13.5 |
| 4.4 | 4.25 | 4.13 | 4.60 | 0.45 | 0.04 | 0.03 | 1.44 | 1.27 | 1.18 | 0.45 | 0.04 | 0.04 | 2.102 | 0.308 | 13.76 | 13.5 |
| 4.5 | 4.79 | 4.55 | 4.52 | 0.53 | 0.03 | 0.03 | 1.51 | 1.28 | 1.42 | 0.64 | 0.05 | 0.03 | 2.173 | 0.323 | 14.72 | 14.5 |
| 4.6 | 4.82 | 4.59 | 4.57 | 0.25 | 0.01 | 0.04 | 2.09 | 1.73 | 1.28 | 0.83 | 0.10 | 0.08 | 2.193 | 0.387 | 18.05 | 15.3 |
| 4.7 | 4.46 | 4.34 | 4.75 | 0.13 | -0.09 | -0.06 | 2.26 | 1.85 | 1.39 | 0.66 | 0.07 | 0.09 | 2.167 | 0.423 | 20.16 | 15.2 |
| 4.8 | 4.32 | 4.26 | 4.77 | 0.11 | -0.10 | -0.09 | 2.27 | 1.88 | 1.40 | 0.71 | -0.03 | -0.01 | 2.152 | 0.430 | 20.90 | 15.1 |
| 4.9 | 4.17 | 4.16 | 5.05 | 0.01 | -0.04 | -0.01 | 2.41 | 2.03 | 1.45 | 0.65 | -0.06 | -0.04 | 2.160 | 0.454 | 22.56 | 15.5 |
| 5.0 | 3.83 | 3.86 | 5.27 | 0.01 | 0.01 | 0.00 | 2.44 | 2.04 | 1.70 | 0.70 | -0.06 | -0.01 | 2.134 | 0.483 | 24.47 | 15.4 |
| 5.1 | 3.58 | 3.70 | 5.44 | -0.19 | 0.05 | 0.01 | 2.20 | 1.82 | 2.19 | 0.68 | -0.02 | -0.01 | 2.117 | 0.488 | 25.24 | 15.1 |
| 5.2 | 3.61 | 3.78 | 5.14 | -0.15 | 0.00 | 0.00 | 1.92 | 1.64 | 2.72 | 0.49 | 0.03 | 0.02 | 2.104 | 0.498 | 26.25 | 14.8 |
| 5.3 | 3.76 | 3.87 | 4.61 | -0.05 | -0.03 | -0.03 | 1.91 | 1.68 | 2.74 | 0.62 | -0.04 | -0.01 | 2.082 | 0.507 | 27.22 | 14.7 |
| 5.4 | 3.73 | 3.82 | 4.76 | -0.26 | 0.04 | 0.01 | 1.93 | 1.67 | 2.49 | 0.71 | -0.04 | -0.02 | 2.083 | 0.487 | 26.67 | 14.7 |
| 5.5 | 3.66 | 3.78 | 4.78 | -0.43 | 0.05 | 0.02 | 1.92 | 1.57 | 3.09 | 0.63 | -0.01 | -0.02 | 2.086 | 0.526 | 29.32 | 15.1 |
| 5.6 | 3.67 | 3.94 | 4.15 | -0.53 | 0.07 | 0.05 | 1.75 | 1.43 | 3.12 | 0.43 | 0.04 | 0.03 | 2.046 | 0.513 | 29.13 | 14.5 |
| 5.7 | 3.83 | 4.11 | 4.03 | -0.45 | -0.01 | 0.00 | 1.73 | 1.53 | 2.89 | 0.31 | 0.08 | 0.06 | 2.058 | 0.498 | 28.79 | 14.5 |
| 5.8 | 3.80 | 4.12 | 4.01 | -0.51 | -0.06 | -0.04 | 1.78 | 1.61 | 2.81 | 0.28 | 0.03 | 0.02 | 2.057 | 0.502 | 29.52 | 14.5 |
| 5.9 | 3.91 | 4.22 | 3.91 | -0.46 | -0.05 | -0.01 | 1.54 | 1.52 | 2.79 | 0.08 | -0.04 | -0.01 | 2.058 | 0.473 | 28.29 | 14.2 |
| 6.0 | 4.44 | 4.62 | 4.11 | -0.29 | 0.04 | 0.01 | 1.66 | 1.66 | 2.52 | 0.07 | -0.05 | 0.01 | 2.144 | 0.454 | 27.60 | 15.1 |
| 6.1 | 4.50 | 4.63 | 4.42 | -0.26 | 0.04 | -0.02 | 2.29 | 2.24 | 3.01 | 0.17 | 0.02 | 0.02 | 2.201 | 0.571 | 35.33 | 16.8 |
| 6.2 | 4.11 | 4.29 | 4.05 | -0.36 | 0.00 | -0.03 | 2.50 | 2.38 | 3.29 | 0.19 | 0.01 | 0.00 | 2.135 | 0.638 | 40.09 | 16.7 |
| 6.3 | 4.01 | 4.30 | 3.89 | -0.42 | 0.02 | -0.01 | 2.46 | 2.38 | 3.39 | 0.09 | 0.01 | -0.03 | 2.118 | 0.648 | 41.38 | 16.6 |
| 6.4 | 3.91 | 4.21 | 3.60 | -0.43 | 0.00 | 0.02 | 2.64 | 2.75 | 3.54 | -0.05 | 0.03 | 0.00 | 2.100 | 0.709 | 45.99 | 17.0 |
| 6.5 | 3.52 | 3.65 | 3.20 | -0.30 | -0.04 | 0.00 | 2.59 | 2.80 | 3.42 | -0.22 | 0.02 | 0.02 | 1.998 | 0.734 | 48.36 | 16.2 |
| 6.6 | 3.60 | 3.59 | 3.14 | -0.09 | -0.03 | -0.02 | 2.17 | 2.33 | 3.18 | -0.26 | -0.04 | 0.00 | 1.967 | 0.650 | 43.51 | 14.9 |
| 6.7 | 3.90 | 3.80 | 3.05 | 0.15 | 0.05 | 0.00 | 2.36 | 2.41 | 3.14 | -0.15 | -0.02 | 0.00 | 2.004 | 0.659 | 44.73 | 15.5 |
| 6.8 | 3.73 | 3.65 | 2.95 | 0.16 | 0.01 | -0.01 | 2.45 | 2.39 | 2.89 | 0.06 | 0.04 | 0.01 | 1.967 | 0.654 | 45.08 | 14.9 |
| 6.9 | 3.89 | 3.84 | 3.18 | 0.17 | -0.02 | -0.01 | 2.40 | 2.28 | 2.68 | 0.15 | 0.00 | 0.01 | 2.003 | 0.612 | 42.81 | 14.8 |
| 7.0 | 3.97 | 3.96 | 3.52 | 0.09 | 0.01 | -0.04 | 2.62 | 2.51 | 2.88 | 0.27 | 0.00 | 0.00 | 2.060 | 0.648 | 46.01 | 15.8 |
| 7.1 | 3.93 | 3.90 | 3.32 | 0.07 | 0.00 | -0.02 | 2.84 | 2.69 | 3.35 | 0.26 | -0.01 | -0.05 | 2.057 | 0.720 | 51.79 | 16.7 |
| 7.2 | 3.78 | 3.78 | 2.99 | 0.14 | 0.04 | 0.03 | 3.05 | 2.85 | 3.18 | 0.37 | 0.01 | -0.02 | 2.019 | 0.749 | 54.69 | 16.6 |
| 7.3 | 3.53 | 3.59 | 3.15 | -0.02 | 0.00 | 0.01 | 3.10 | 2.86 | 3.07 | 0.61 | 0.04 | 0.01 | 1.998 | 0.753 | 55.70 | 16.4 |
| 7.4 | 3.57 | 3.67 | 3.23 | -0.19 | -0.01 | 0.00 | 3.08 | 2.80 | 3.44 | 0.53 | 0.01 | -0.01 | 2.020 | 0.769 | 57.70 | 17.0 |
| 7.5 | 3.35 | 3.60 | 2.82 | -0.31 | 0.02 | 0.03 | 3.48 | 3.17 | 3.67 | 0.66 | 0.04 | 0.00 | 2.000 | 0.861 | 65.43 | 18.1 |
| 7.6 | 2.82 | 3.15 | 2.53 | -0.60 | -0.05 | -0.02 | 3.25 | 3.13 | 3.59 | 0.49 | 0.06 | 0.04 | 1.897 | 0.875 | 67.44 | 17.6 |
| 7.7 | 2.86 | 3.10 | 2.28 | -0.58 | -0.07 | -0.02 | 2.97 | 2.87 | 3.62 | 0.28 | -0.03 | -0.02 | 1.861 | 0.847 | 66.08 | 16.8 |
| 7.8 | 2.90 | 3.21 | 1.78 | -0.54 | 0.00 | 0.02 | 2.92 | 2.83 | 3.42 | 0.21 | -0.05 | 0.00 | 1.826 | 0.837 | 66.17 | 16.6 |
| 7.9 | 2.88 | 3.17 | 1.66 | -0.56 | 0.03 | -0.01 | 2.92 | 2.91 | 2.83 | 0.20 | -0.01 | 0.03 | 1.794 | 0.804 | 64.40 | 15.7 |
| 8.0 | 2.90 | 3.16 | 1.92 | -0.65 | 0.03 | -0.04 | 2.86 | 2.86 | 2.49 | 0.10 | 0.01 | 0.00 | 1.800 | 0.761 | 61.67 | 14.8 |
| 8.1 | 2.98 | 3.25 | 2.17 | -0.62 | 0.02 | -0.03 | 2.94 | 2.97 | 2.42 | -0.09 | 0.06 | -0.03 | 1.837 | 0.756 | 62.06 | 14.9 |
| 8.2 | 2.88 | 3.11 | 2.35 | -0.47 | -0.06 | 0.00 | 3.12 | 3.20 | 2.49 | -0.18 | 0.07 | -0.05 | 1.847 | 0.794 | 66.03 | 15.4 |
| 8.3 | 2.69 | 2.86 | 2.32 | -0.33 | -0.08 | 0.03 | 3.18 | 3.22 | 2.61 | -0.12 | -0.01 | -0.02 | 1.819 | 0.826 | 69.46 | 15.7 |
| 8.4 | 2.40 | 2.65 | 2.26 | -0.37 | -0.05 | 0.01 | 3.14 | 3.13 | 2.55 | -0.03 | -0.05 | 0.00 | 1.768 | 0.832 | 70.81 | 15.4 |
| 8.5 | 2.31 | 2.58 | 2.32 | -0.37 | 0.02 | 0.02 | 2.80 | 2.90 | 2.48 | -0.08 | -0.05 | -0.03 | 1.738 | 0.785 | 67.64 | 14.4 |
| 8.6 | 2.48 | 2.66 | 2.40 | -0.38 | 0.02 | 0.05 | 2.72 | 2.84 | 2.54 | -0.01 | 0.01 | 0.01 | 1.761 | 0.766 | 66.75 | 14.3 |
| 8.7 | 2.50 | 2.65 | 2.36 | -0.49 | -0.03 | 0.01 | 2.79 | 2.84 | 2.60 | -0.08 | 0.01 | 0.01 | 1.763 | 0.779 | 68.65 | 14.5 |
| 8.8 | 2.35 | 2.60 | 2.32 | -0.48 | -0.01 | 0.03 | 2.75 | 2.78 | 2.59 | -0.19 | -0.03 | 0.03 | 1.741 | 0.778 | 69.40 | 14.3 |
| 8.9 | 2.40 | 2.67 | 2.28 | -0.41 | 0.01 | -0.01 | 2.52 | 2.69 | 2.60 | -0.26 | -0.01 | 0.04 | 1.736 | 0.750 | 67.62 | 13.7 |
| 9.0 | 2.55 | 2.73 | 2.23 | -0.35 | 0.00 | -0.03 | 2.51 | 2.71 | 2.57 | -0.26 | 0.01 | 0.02 | 1.749 | 0.743 | 67.79 | 13.7 |
| 9.1 | 2.61 | 2.78 | 2.18 | -0.33 | -0.01 | -0.03 | 2.50 | 2.68 | 2.50 | -0.29 | 0.00 | -0.01 | 1.749 | 0.732 | 67.48 | 13.6 |
| 9.2 | 2.76 | 2.91 | 2.22 | -0.26 | 0.00 | -0.01 | 2.48 | 2.67 | 2.36 | -0.31 | 0.00 | -0.02 | 1.770 | 0.708 | 65.99 | 13.4 |
| 9.3 | 2.99 | 3.10 | 2.36 | -0.24 | -0.02 | 0.00 | 2.63 | 2.82 | 2.29 | -0.30 | 0.02 | -0.02 | 1.822 | 0.708 | 66.78 | 13.9 |
| 9.4 | 3.01 | 3.12 | 2.51 | -0.20 | -0.04 | -0.01 | 2.95 | 3.15 | 2.32 | -0.38 | -0.02 | -0.02 | 1.857 | 0.755 | 71.97 | 14.9 |
| 9.5 | 2.85 | 2.93 | 2.66 | -0.04 | -0.01 | 0.01 | 3.14 | 3.39 | 2.41 | -0.38 | -0.05 | -0.04 | 1.859 | 0.801 | 77.17 | 15.6 |
| 9.6 | 2.65 | 2.62 | 2.74 | 0.08 | 0.03 | 0.05 | 3.25 | 3.49 | 2.64 | -0.24 | -0.03 | -0.02 | 1.841 | 0.849 | 82.58 | 16.3 |
| 9.7 | 2.49 | 2.40 | 2.62 | 0.06 | 0.00 | 0.04 | 3.10 | 3.24 | 2.83 | -0.06 | 0.02 | 0.03 | 1.796 | 0.851 | 83.68 | 15.9 |
| 9.8 | 2.69 | 2.60 | 2.51 | 0.00 | -0.04 | 0.02 | 2.99 | 3.05 | 2.84 | 0.04 | -0.02 | 0.03 | 1.809 | 0.818 | 81.27 | 15.5 |
| 9.9 | 2.90 | 2.85 | 2.49 | -0.15 | 0.00 | 0.01 | 3.38 | 3.29 | 2.92 | 0.20 | -0.05 | 0.03 | 1.866 | 0.857 | 85.95 | 16.6 |
| 10.0 | 2.56 | 2.78 | 2.38 | -0.48 | 0.03 | 0.00 | 3.76 | 3.62 | 2.95 | 0.14 | -0.03 | 0.02 | 1.853 | 0.928 | 94.09 | 17.8 |
| 10.1 | 2.24 | 2.56 | 2.38 | -0.53 | 0.01 | -0.01 | 3.80 | 3.93 | 2.91 | -0.23 | 0.00 | 0.01 | 1.826 | 0.971 | 99.42 | 18.3 |
| 10.2 | 1.99 | 2.08 | 2.40 | -0.25 | 0.01 | 0.02 | 3.84 | 4.06 | 3.07 | -0.25 | -0.03 | 0.01 | 1.789 | 1.022 | 105.62 | 18.9 |
| 10.3 | 1.55 | 1.67 | 2.18 | -0.38 | 0.03 | 0.01 | 3.73 | 3.78 | 3.12 | -0.04 | -0.01 | 0.03 | 1.700 | 1.042 | 108.83 | 19.0 |
| 10.4 | 1.47 | 1.70 | 2.12 | -0.59 | 0.01 | 0.00 | 3.31 | 3.43 | 3.00 | -0.23 | -0.01 | 0.02 | 1.652 | 0.982 | 103.56 | 17.7 |
| 10.5 | 1.61 | 1.89 | 2.20 | -0.56 | 0.01 | 0.00 | 3.19 | 3.40 | 2.96 | -0.48 | -0.01 | 0.04 | 1.674 | 0.951 | 101.19 | 17.1 |
| 10.6 | 1.65 | 1.88 | 2.27 | -0.39 | 0.02 | -0.04 | 3.22 | 3.59 | 3.03 | -0.63 | -0.01 | 0.04 | 1.695 | 0.968 | 104.02 | 17.3 |
| 10.7 | 1.60 | 1.67 | 2.30 | -0.23 | 0.02 | -0.07 | 3.27 | 3.70 | 3.18 | -0.66 | -0.01 | -0.01 | 1.690 | 1.001 | 108.56 | 17.9 |
| 10.8 | 1.47 | 1.42 | 2.22 | -0.14 | 0.03 | -0.02 | 3.26 | 3.63 | 3.35 | -0.63 | -0.01 | -0.06 | 1.661 | 1.028 | 112.50 | 18.4 |
| 10.9 | 1.36 | 1.33 | 2.09 | -0.10 | 0.03 | 0.02 | 3.14 | 3.43 | 3.46 | -0.64 | 0.01 | -0.02 | 1.626 | 1.027 | 113.48 | 18.2 |
| 11.0 | 1.40 | 1.35 | 1.98 | -0.03 | 0.03 | 0.01 | 2.99 | 3.34 | 3.52 | -0.66 | 0.01 | -0.01 | 1.615 | 1.016 | 113.27 | 17.8 |
| 11.1 | 1.49 | 1.38 | 1.87 | 0.04 | 0.02 | 0.02 | 2.98 | 3.29 | 3.62 | -0.70 | 0.02 | 0.00 | 1.618 | 1.019 | 114.70 | 17.9 |
| 11.2 | 1.54 | 1.44 | 1.68 | 0.18 | 0.02 | 0.01 | 3.01 | 3.34 | 3.72 | -0.71 | 0.02 | 0.00 | 1.621 | 1.035 | 117.51 | 18.2 |
| 11.3 | 1.58 | 1.41 | 1.48 | 0.29 | 0.02 | 0.02 | 3.17 | 3.50 | 3.76 | -0.62 | 0.02 | 0.02 | 1.624 | 1.071 | 122.70 | 19.1 |
| 11.4 | 1.40 | 1.20 | 1.18 | 0.28 | 0.01 | -0.02 | 3.33 | 3.68 | 3.77 | -0.63 | 0.03 | 0.03 | 1.592 | 1.129 | 130.42 | 20.3 |
| 11.5 | 1.15 | 0.81 | 0.95 | 0.50 | 0.00 | -0.02 | 3.34 | 3.66 | 3.57 | -0.69 | 0.03 | -0.01 | 1.520 | 1.159 | 135.08 | 21.0 |
| 11.6 | 0.95 | 0.54 | 0.87 | 0.71 | -0.01 | 0.02 | 3.15 | 3.36 | 3.38 | -0.44 | 0.02 | -0.01 | 1.445 | 1.141 | 134.11 | 20.9 |
| 12.0 | 0.85 | 0.53 | 0.60 | 0.43 | 0.00 | 0.01 | 3.10 | 2.99 | 3.20 | 0.08 | 0.00 | 0.00 | 1.382 | 1.120 | 136.18 | 20.5 |
| 12.5 | 0.75 | 0.64 | 0.57 | 0.31 | -0.02 | -0.03 | 2.58 | 2.49 | 2.69 | 0.19 | 0.03 | -0.01 | 1.289 | 1.004 | 127.20 | 17.7 |
| 13.0 | 0.53 | 0.51 | 0.37 | 0.00 | -0.02 | -0.02 | 2.21 | 2.12 | 2.21 | 0.14 | -0.01 | -0.04 | 1.161 | 0.938 | 123.64 | 16.3 |
| 13.5 | 0.70 | 0.78 | 0.68 | -0.01 | -0.01 | 0.01 | 2.08 | 2.01 | 2.05 | 0.05 | -0.02 | 0.00 | 1.202 | 0.851 | 116.44 | 13.7 |
| 14.0 | 0.77 | 0.80 | 0.80 | -0.10 | 0.01 | 0.01 | 2.02 | 2.08 | 1.97 | -0.02 | 0.00 | 0.03 | 1.218 | 0.832 | 118.06 | 13.2 |
| 14.5 | 0.77 | 0.74 | 0.81 | 0.03 | -0.03 | -0.01 | 1.94 | 2.02 | 2.03 | -0.12 | 0.01 | 0.01 | 1.207 | 0.827 | 121.53 | 13.1 |
| 15.0 | 0.93 | 0.97 | 0.67 | 0.02 | 0.00 | -0.01 | 1.99 | 1.96 | 2.06 | -0.01 | -0.02 | 0.01 | 1.232 | 0.813 | 123.54 | 12.7 |
| 15.5 | 0.96 | 0.99 | 0.75 | -0.12 | 0.01 | -0.01 | 2.16 | 2.20 | 1.93 | -0.04 | -0.03 | -0.02 | 1.262 | 0.831 | 130.57 | 13.1 |
| 16.0 | 0.68 | 0.68 | 0.66 | 0.01 | 0.01 | 0.01 | 2.47 | 2.55 | 2.36 | -0.32 | -0.01 | -0.01 | 1.270 | 0.969 | 157.17 | 16.6 |
| 16.5 | 0.42 | 0.41 | 0.37 | 0.04 | -0.01 | 0.01 | 2.25 | 2.40 | 2.00 | -0.24 | -0.03 | -0.02 | 1.151 | 0.962 | 160.93 | 17.0 |
| 17.0 | 0.12 | -0.07 | 0.29 | 0.44 | 0.01 | -0.01 | 1.76 | 1.66 | 1.94 | 0.15 | -0.03 | -0.01 | 0.975 | 0.915 | 157.72 | 18.9 |
| 17.5 | 0.43 | 0.37 | 0.28 | 0.08 | 0.02 | 0.04 | 1.65 | 1.64 | 1.68 | 0.01 | 0.02 | 0.02 | 1.013 | 0.818 | 145.05 | 14.2 |
| 18.0 | 0.57 | 0.36 | 0.60 | 0.38 | -0.01 | 0.01 | 1.99 | 1.87 | 2.10 | 0.25 | 0.03 | 0.02 | 1.132 | 0.878 | 160.25 | 15.5 |
| 18.5 | 0.02 | 0.04 | -0.17 | 0.00 | -0.02 | -0.01 | 1.71 | 1.54 | 1.43 | 0.29 | 0.00 | 0.00 | 0.873 | 0.893 | 167.42 | 19.1 |
| 19.0 | 0.08 | 0.15 | -0.02 | -0.12 | 0.00 | 0.02 | 1.55 | 1.41 | 1.43 | 0.23 | 0.00 | -0.02 | 0.876 | 0.835 | 160.85 | 16.8 |
| 19.5 | 0.29 | 0.25 | 0.26 | 0.02 | 0.02 | 0.01 | 1.26 | 1.21 | 1.16 | 0.11 | -0.01 | -0.02 | 0.866 | 0.698 | 137.95 | 12.7 |
| 20.0 | 0.71 | 0.57 | 0.47 | 0.22 | 0.00 | -0.01 | 1.54 | 1.51 | 1.43 | 0.08 | -0.03 | -0.02 | 1.046 | 0.714 | 144.68 | 11.2 |
| 20.5 | 0.17 | 0.41 | -0.12 | -0.46 | -0.01 | 0.01 | 2.20 | 2.06 | 2.45 | 0.28 | 0.02 | 0.01 | 1.094 | 1.022 | 212.44 | 19.6 |
| 21.0 | -0.89 | -0.75 | -0.64 | -0.24 | 0.01 | -0.01 | 1.95 | 2.05 | 1.26 | -0.18 | 0.01 | 0.00 | 0.759 | 1.155 | 245.78 | 32.2 |
| 21.5 | -0.88 | -0.81 | -0.52 | -0.15 | 0.00 | 0.00 | 1.09 | 1.14 | 1.01 | -0.03 | 0.01 | 0.00 | 0.534 | 1.011 | 220.28 | 36.6 |
| 22.0 | -0.58 | -0.54 | -0.33 | -0.08 | 0.00 | -0.01 | 0.85 | 0.86 | 0.83 | -0.01 | 0.00 | 0.01 | 0.497 | 0.854 | 190.49 | 33.0 |
| 22.5 | -0.33 | -0.29 | -0.28 | -0.07 | 0.01 | 0.00 | 0.67 | 0.66 | 0.70 | -0.01 | 0.00 | 0.00 | 0.468 | 0.721 | 164.48 | 30.1 |

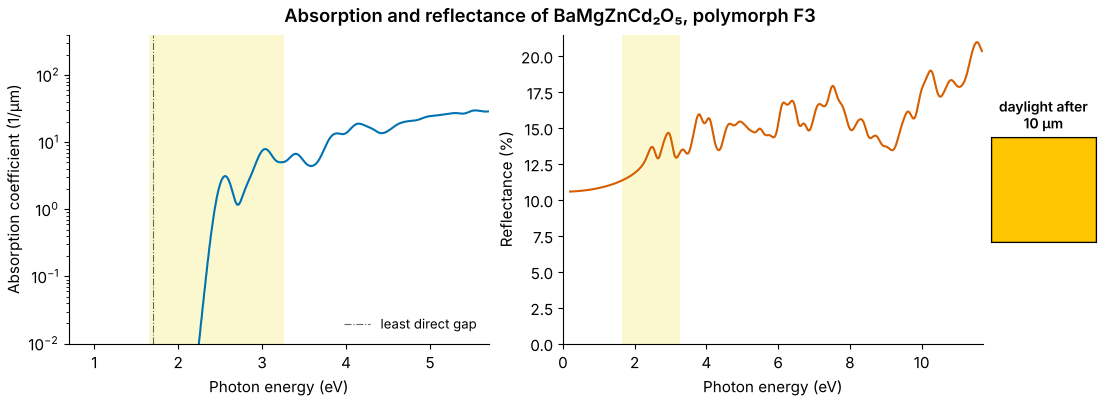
The absorption coefficient of the mean permittivity (left), and the reflectance face on as a mean over polarisations, smoothed by 0.05 eV (middle), moved up by 0.87 eV to HSE06's gap. Yellow marks the visible range. The square is the colour of daylight after 10 µm of the crystal, with no loss to reflection.

Daylight that has passed 10 µm of the crystal has the CIELAB coordinates L* 86, a* 19, b* 141, which is yellow. With no shift it has L* 0, a* 0, b* 0, which is black. Daylight and the eye are the CIE's standards, D65 and the observer of 1931.

These are the most prominent peaks of the mean ε₂ between bands below 12 eV, after smoothing by 0.1 eV. The shares are those of the transitions within 0.25 eV of each, by the shells on which they start and end.

| Energy (eV) | ε₂ | Largest shares |
| --- | --- | --- |
| 3.04 | 0.88 | O p → Cd s 32%, O p → O p 27% and O p → O s 13% |
| 4.14 | 1.76 | O p → O p 29%, O p → Cd s 25% and O p → O s 11% |
| 6.42 | 2.87 | O p → O p 25%, O p → Ba d 14% and O p → Cd s 14% |
| 7.54 | 3.30 | O p → O p 21%, O p → Ba d 18% and O p → Cd s 11% |
| 10.18 | 3.57 | O p → Ba d 23%, O p → O p 18% and O p → Cd s 9% |

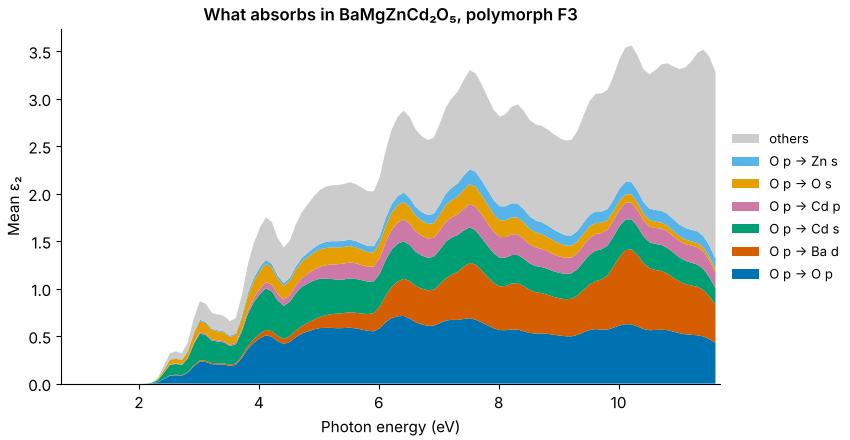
The mean ε₂, moved up by 0.87 eV to HSE06's gap, smoothed by 0.1 eV and split by the shells on which its transitions start and end. The shares are those at the coarser mesh's points, by the states' weights in the atoms' spheres.

#### Energy loss and films

A fast electron loses energy in proportion to −Im(1/ε), which peaks at a plasmon, where ε₁ passes through zero. A peak at which ε₁ stays far from zero comes from transitions between bands, and the main plasmon can lie above the range shown. Local fields, which are left out, move such peaks, and transitions above 30 eV count here only by their static part. The curve is highest near the end of its range, and isn't reliable there, since local fields can damp such a rise strongly and the calculated bands are running out.

A free-standing film of thickness d passes the share |(1 − r²) e^(iδ) / (1 − r² e^(2iδ))|² of the light, with r = (√ε − 1)/(√ε + 1) and δ = 2π √ε d/λ. The table gives it in %, for the mean permittivity.

| Wavelength (nm) | 50 nm | 200 nm | 1000 nm |
| --- | --- | --- | --- |
| 193 | 7.4 | 0.0 | 0.0 |
| 248 | 24.3 | 0.6 | 0.0 |
| 355 | 50.5 | 24.3 | 0.4 |
| 405 | 44.1 | 16.9 | 0.0 |
| 486 | 52.5 | 41.4 | 3.4 |
| 589 | 66.8 | 63.7 | 99.8 |
| 656 | 70.9 | 77.8 | 81.4 |
| 1064 | 85.6 | 78.1 | 76.8 |
| 1550 | 92.5 | 65.0 | 65.5 |
| 2500 | 96.9 | 72.9 | 66.5 |

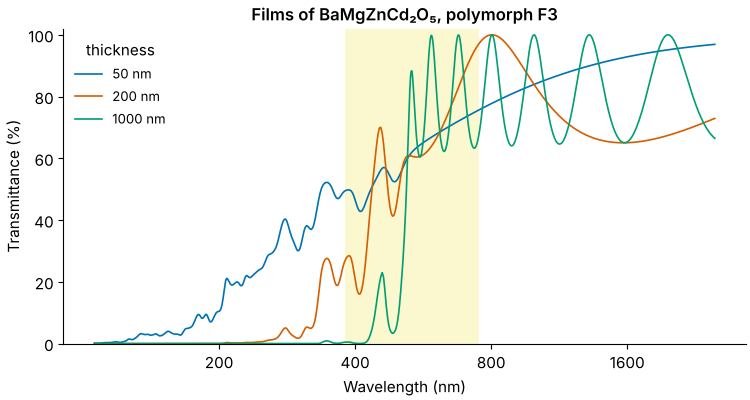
The transmittance of free-standing films of fine grains, with their interference fringes, moved up by 0.87 eV to HSE06's gap. Yellow marks the visible range.

#### Refractive index

Under the gap the principal indices are the roots of the tensor's eigenvalues, and the birefringence is the greatest less the least. The lattice's part, which lowers the index in the infrared, is left out.

| Wavelength (nm) | Least | Middle | Greatest | Mean | Birefringence |
| --- | --- | --- | --- | --- | --- |
| 1064 | 1.959 | 1.992 | 2.010 | 1.987 | 0.050 |
| 1550 | 1.946 | 1.979 | 1.996 | 1.974 | 0.050 |
| 2500 | 1.939 | 1.973 | 1.989 | 1.967 | 0.050 |
| 5000 | 1.936 | 1.970 | 1.986 | 1.964 | 0.050 |

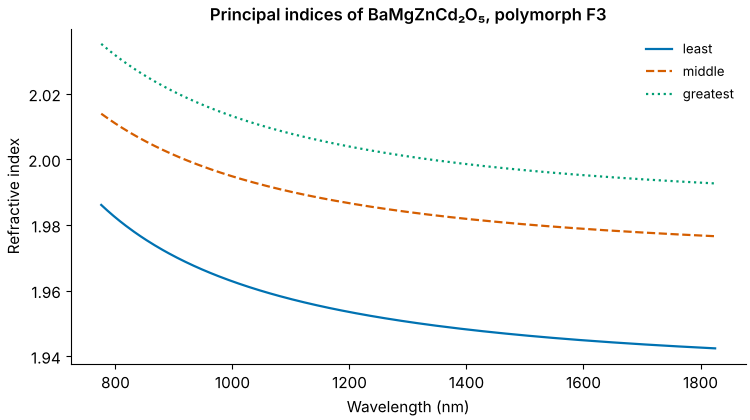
The three principal refractive indices where the crystal doesn't absorb by direct transitions, moved up by 0.87 eV to HSE06's gap. The lattice's part is left out.

Up to 1.27 eV the mean permittivity fits Sellmeier's form n² = 2.7707 + 1.0823 λ²/(λ² − 0.09114), with λ in µm, and misses by 1.5e-05 as a root mean square. From it come the group index, n − λ dn/dλ, and the dispersion of the group velocity, λ³/(2πc²) d²n/dλ². The lattice's part, which turns the dispersion negative in the infrared, is left out.

| Wavelength (nm) | Index | Group index | Dispersion (fs²/mm) |
| --- | --- | --- | --- |
| 1064 | 1.987 | 2.039 | 325 |
| 1550 | 1.974 | 1.996 | 194 |
| 2500 | 1.967 | 1.975 | 112 |

#### Excitons

The band structure's run gave the edges' curvatures along x, y and z, as inverse masses in units of the free electron's: 1.501, 0.987, 0.000 for holes and 3.192, 3.255, 1.806 for electrons. Their means are 0.829 and 2.751, so the reduced mass is μ = 1/(0.829 + 2.751) = 0.279. With the electronic permittivity ε = 3.85, the hydrogen model binds an exciton by 13.606 eV × μ/ε² = 256 meV, at a radius of 0.529 Å × ε/μ = 7.3 Å. That radius is under 8 Å, the least at which the model is trusted here, so the number only says that the exciton is tightly bound.

#### As a solar absorber

A film of thickness d with a mirror behind it absorbs the share 1 − exp(−2αd) of each energy in the standard spectrum AM1.5G (ASTM G173, 1000 W/m²), which gives its short-circuit current J. Its dark current is taken as the emission of a perfect absorber with its gap of 1.6984 eV, without spin–orbit coupling, at 300 K: J₀ = 2πq (kT)³ (x² + 2x + 2) exp(−x)/(h³c²) = 3.58e-23 mA/cm², with q the electron's charge and x the gap over kT. So a weak edge lowers the current, and isn't allowed to raise the open-circuit voltage, V = kT ln(J/J₀ + 1)/q. The efficiency is the greatest power on the diode's curve, J × V × the fill factor, over the sunlight's. All the sunlight above the gap would give 22.5 mA/cm² and 29.0%, which is Shockley and Queisser's limit. Defects, reflection and transport are left out.

| Thickness (nm) | J (mA/cm²) | Share of the light above the gap (%) | V (V) | Fill factor | Efficiency (%) |
| --- | --- | --- | --- | --- | --- |
| 50 | 2.08 | 9 | 1.355 | 0.907 | 2.6 |
| 100 | 3.43 | 15 | 1.368 | 0.908 | 4.3 |
| 200 | 5.02 | 22 | 1.378 | 0.908 | 6.3 |
| 500 | 6.86 | 30 | 1.386 | 0.908 | 8.6 |
| 1000 | 7.73 | 34 | 1.389 | 0.909 | 9.8 |
| 2000 | 8.26 | 37 | 1.391 | 0.909 | 10.4 |
| 5000 | 8.83 | 39 | 1.392 | 0.909 | 11.2 |

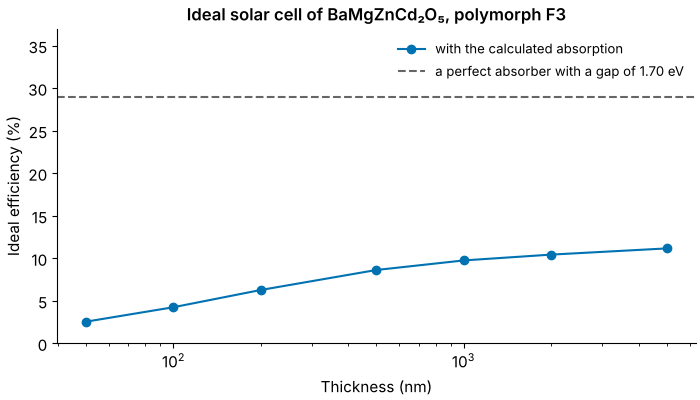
An ideal solar cell's efficiency against the film's thickness, with two passes of the light and a perfect absorber's dark current.

#### Error bars

Each value was found again from the coarser mesh's spectrum, and with the gap raised by its own error bar. Its error bar is the root of the sum of the two changes' squares. That covers the sampling of the Brillouin zone alone, and not along a₃, where both meshes have the same count. The last column has each value with r²SCAN+rVV10's own gap, and so shows how much it hangs on the functional. Neither covers excitons, local fields or the lattice's motion.

|  | Finer mesh | Coarser mesh | Gap raised by its error bar | ± | With no shift |
| --- | --- | --- | --- | --- | --- |
| Mean electronic permittivity after the shift | 3.853 | 3.844 | 3.851 | 0.009 | 4.237 |
| Least principal permittivity | 3.742 | 3.735 | 3.741 | 0.007 | 4.112 |
| Greatest principal permittivity | 3.939 | 3.935 | 3.937 | 0.004 | 4.341 |
| Mean index at 1064 nm | 1.9868 | 1.9840 | 1.9863 | 0.0029 | – |
| Birefringence at 1064 nm without local fields | 0.0504 | 0.0516 | 0.0504 | 0.0011 | – |
| Energy at which absorption first reaches 1 per µm (eV) | 2.435 | 2.544 | 2.439 | 0.109 | 1.597 |
| Absorption 0.5 eV above the least direct gap (1/µm) | 0.00 | 0.00 | 0.00 | 0.00 | 0.00 |
| Absorption 1 eV above the least direct gap (1/µm) | 1.19 | 4.11 | 1.19 | 2.93 | 0.79 |
| Ideal solar efficiency of a 500 nm film (%) | 8.63 | 7.04 | 8.60 | 1.59 | 11.55 |
| Ideal solar efficiency of a 2 µm film (%) | 10.44 | 8.40 | 10.40 | 2.04 | 14.11 |
| Solar limit of a perfect absorber with the same gap (%) | 29.00 | 29.00 | 28.94 | 0.06 | 26.60 |
| Reflectance at 589 nm (%) | 12.08 | 11.96 | 12.07 | 0.12 | 15.39 |

The error bar of HSE06's gaps is the 0.0040 eV between its two meshes, and covers the mesh alone.

#### Limits

The shift rests on HSE06. Another hybrid can give another gap, which the error bars don't cover.

The exciton's radius is too small for the hydrogen model, so its binding is only a rough size.

Local fields differ between the axes, so they can change the birefringence by far more than its error bar here. A self-consistent response to a field includes them, and this spectrum doesn't.

Gaussians at a few k-points give the absorption just above the edge as separate bumps, and what they spill under the least direct gap is cut from ε₂ but kept in ε₁. So the onset and any thin film's efficiency are rough.



Further known sources of error: the limited number of empty bands.

## Carrier masses of BaMgZnCd2O5 (F3)

The bands are VASP's, in r²SCAN, with a Hubbard U where the polymorph has one.

The values are those of one ordering, S1, which stands for 97% of the polymorph at 300 K. The other orderings are left out, and so is the scattering by disorder. The share of S1 includes that of F3-1, which relaxed to nearly the same energy, volume and gap.

### The bands

The cell, in Å, is the one relaxed in r²SCAN+rVV10, with 60 atoms. Tensors below are in its Cartesian frame, directions in square brackets are the nearest short multiples of its vectors, within 8°, and k-points are fractions of its reciprocal vectors.

```
    5.7439    -0.0110    -0.0010
    1.4837     5.5548     0.0006
    1.7973     1.3886    26.1764
```

The density was found in r²SCAN without spin–orbit coupling, in VASP, with plane waves to 500 eV on a 5×5×2 mesh. rVV10, which serves the forces, is left out.

VASP printed these iterations, with the energy, its change and the residuals:

```
       N       E                     dE             d eps       ncg     rms          rms(c)
DAV:   1    -0.783828664452E+03   -0.78383E+03   -0.13001E+01 21848   0.160E+01    0.519E+00
DAV:   2    -0.783775096172E+03    0.53568E-01   -0.69944E-01 24712   0.848E+00    0.195E+00
DAV:   3    -0.783769427271E+03    0.56689E-02   -0.17844E-01 25928   0.274E+00    0.109E+00
DAV:   4    -0.783768158600E+03    0.12687E-02   -0.25561E-02 25792   0.927E-01    0.399E-01
DAV:   5    -0.783768106025E+03    0.52575E-04   -0.14055E-02 26168   0.533E-01    0.173E-01
DAV:   6    -0.783767988297E+03    0.11773E-03   -0.18803E-03 21360   0.379E-01    0.662E-02
DAV:   7    -0.783768030747E+03   -0.42450E-04   -0.81117E-04 18048   0.196E-01    0.447E-02
DAV:   8    -0.783767992113E+03    0.38635E-04   -0.98836E-05 10848   0.101E-01    0.286E-02
DAV:   9    -0.783767968856E+03    0.23257E-04   -0.76340E-05 10608   0.110E-01    0.138E-02
DAV:  10    -0.783767963911E+03    0.49449E-05   -0.64310E-05 10216   0.863E-02
   1 F= -.78376796E+03 E0= -.78376796E+03  d E =-.496463E-25
```

Transport needs the bands' slopes within a few kT of each edge, which a uniform mesh smooths over where a valley is narrow. So the levels were found on an 8×8×2 mesh, and its spacing was then halved, up to three times, wherever a band bends sharply near an edge. That gave 197 distinct k-points, 68 of them on the uniform mesh. 24 valence and 3 conduction bands come within 1.2 eV of the edges, and BoltzTraP2 fitted each by a Fourier series that reaches 97 Å in real space. The density, the levels and the fit took 14447 s on 16 CPUs (AMD EPYC).

These are the levels in eV that VASP returned at the 160 k-points that come nearest to either edge, with the nearest first. V1 is the highest valence level and C1 the lowest conduction level.

| k | V3 | V2 | V1 | C1 | C2 | C3 |
| --- | --- | --- | --- | --- | --- | --- |
| (0, 0, 0) | 4.1841 | 4.4560 | 4.4985 | 5.3706 | 6.0025 | 6.5355 |
| (0, 0, 0.5) | 4.1843 | 4.4560 | 4.4985 | 5.4191 | 5.8901 | 6.7556 |
| (0, 0, 0.25) | 4.1841 | 4.4560 | 4.4985 | 5.3933 | 5.9442 | 6.6266 |
| (0.062, −0.062, 0) | 4.1759 | 4.4463 | 4.4870 | 5.5169 | 6.0952 | 6.6297 |
| (0.062, −0.062, 0.25) | 4.1759 | 4.4462 | 4.4870 | 5.5338 | 6.0469 | 6.7119 |
| (0.062, −0.062, 0.5) | 4.1760 | 4.4463 | 4.4870 | 5.5527 | 6.0023 | 6.8240 |
| (0.062, −0.062, −0.25) | 4.1759 | 4.4462 | 4.4870 | 5.5338 | 6.0470 | 6.7114 |
| (0, 0.062, 0) | 4.1700 | 4.4374 | 4.4803 | 5.4308 | 6.0394 | 6.5736 |
| (0, 0.062, 0.25) | 4.1700 | 4.4374 | 4.4803 | 5.4489 | 5.9906 | 6.6516 |
| (0, 0.062, 0.5) | 4.1701 | 4.4374 | 4.4803 | 5.4735 | 5.9358 | 6.7818 |
| (0, 0.062, −0.25) | 4.1701 | 4.4373 | 4.4803 | 5.4529 | 5.9808 | 6.6696 |
| (0.062, 0, 0) | 4.1701 | 4.4374 | 4.4803 | 5.4305 | 6.0392 | 6.5733 |
| (0.062, 0, 0.25) | 4.1701 | 4.4374 | 4.4803 | 5.4486 | 5.9903 | 6.6517 |
| (0.062, 0, 0.5) | 4.1702 | 4.4374 | 4.4803 | 5.4733 | 5.9355 | 6.7817 |
| (0.062, 0, −0.25) | 4.1702 | 4.4374 | 4.4803 | 5.4526 | 5.9807 | 6.6691 |
| (0.062, −0.125, 0.25) | 4.1545 | 4.4154 | 4.4622 | 5.7068 | 6.1755 | 6.8293 |
| (0.125, −0.062, 0) | 4.1550 | 4.4156 | 4.4622 | 5.6933 | 6.2159 | 6.7508 |
| (0.125, −0.062, 0.25) | 4.1550 | 4.4156 | 4.4622 | 5.7040 | 6.1818 | 6.8145 |
| (0.125, −0.062, 0.5) | 4.1549 | 4.4156 | 4.4622 | 5.7182 | 6.1437 | 6.9138 |
| (0.125, −0.062, −0.25) | 4.1550 | 4.4155 | 4.4622 | 5.7064 | 6.1752 | 6.8283 |
| (0.062, −0.125, 0) | 4.1544 | 4.4154 | 4.4621 | 5.6938 | 6.2162 | 6.7514 |
| (0.062, −0.125, 0.5) | 4.1544 | 4.4154 | 4.4621 | 5.7186 | 6.1442 | 6.9141 |
| (0.062, −0.125, −0.25) | 4.1544 | 4.4154 | 4.4621 | 5.7045 | 6.1823 | 6.8145 |
| (0.125, −0.125, 0) | 4.1511 | 4.4180 | 4.4539 | 5.8715 | 6.3461 | 6.8791 |
| (0.125, −0.125, 0.5) | 4.1511 | 4.4180 | 4.4539 | 5.8885 | 6.2911 | 7.0134 |
| (0.125, −0.125, 0.25) | 4.1512 | 4.4181 | 4.4539 | 5.8797 | 6.3177 | 6.9389 |
| (0.125, −0.125, −0.25) | 4.1512 | 4.4181 | 4.4539 | 5.8797 | 6.3177 | 6.9385 |
| (0.062, 0.062, 0) | 4.1359 | 4.3935 | 4.4350 | 5.4579 | 6.0557 | 6.5911 |
| (0.062, 0.062, 0.25) | 4.1358 | 4.3936 | 4.4350 | 5.4730 | 6.0139 | 6.6581 |
| (0.062, 0.062, 0.5) | 4.1359 | 4.3935 | 4.4350 | 5.4980 | 5.9568 | 6.7911 |
| (0.062, 0.062, −0.25) | 4.1360 | 4.3935 | 4.4350 | 5.4806 | 5.9952 | 6.6927 |
| (0.125, 0, −0.25) | 4.1304 | 4.3786 | 4.4326 | 5.6110 | 6.0952 | 6.7727 |
| (0, 0.125, 0) | 4.1296 | 4.3784 | 4.4325 | 5.5944 | 6.1463 | 6.6821 |
| (0.125, 0, 0) | 4.1304 | 4.3786 | 4.4325 | 5.5935 | 6.1457 | 6.6812 |
| (0.125, 0, 0.5) | 4.1303 | 4.3786 | 4.4325 | 5.6241 | 6.0632 | 6.8589 |
| (0, 0.125, 0.25) | 4.1295 | 4.3785 | 4.4325 | 5.6059 | 6.1115 | 6.7423 |
| (0, 0.125, −0.25) | 4.1298 | 4.3784 | 4.4325 | 5.6117 | 6.0959 | 6.7739 |
| (0.125, 0, 0.25) | 4.1303 | 4.3786 | 4.4325 | 5.6052 | 6.1107 | 6.7420 |
| (0, 0.125, 0.5) | 4.1297 | 4.3785 | 4.4324 | 5.6248 | 6.0640 | 6.8592 |
| (0.188, −0.125, 0.25) | 4.1241 | 4.3762 | 4.4254 | 6.1099 | 6.5086 | 7.0926 |
| (0.188, −0.125, 0) | 4.1240 | 4.3761 | 4.4253 | 6.1055 | 6.5260 | 7.0513 |
| (0.188, −0.125, 0.5) | 4.1240 | 4.3761 | 4.4253 | 6.1155 | 6.4888 | 7.1512 |
| (0.188, −0.125, −0.25) | 4.1240 | 4.3761 | 4.4253 | 6.1108 | 6.5052 | 7.1014 |
| (0.125, −0.188, 0) | 4.1228 | 4.3759 | 4.4252 | 6.1058 | 6.5263 | 7.0519 |
| (0.125, −0.188, 0.25) | 4.1228 | 4.3759 | 4.4252 | 6.1111 | 6.5056 | 7.1021 |
| (0.125, −0.188, 0.5) | 4.1229 | 4.3759 | 4.4252 | 6.1158 | 6.4892 | 7.1515 |
| (0.125, −0.188, −0.25) | 4.1229 | 4.3760 | 4.4252 | 6.1102 | 6.5089 | 7.0928 |
| (0.188, −0.062, 0) | 4.1117 | 4.3441 | 4.4162 | 5.9322 | 6.3914 | 6.9223 |
| (0.188, −0.062, 0.25) | 4.1116 | 4.3441 | 4.4162 | 5.9381 | 6.3704 | 6.9668 |
| (0.188, −0.062, 0.5) | 4.1116 | 4.3440 | 4.4162 | 5.9473 | 6.3416 | 7.0460 |
| (0.188, −0.062, −0.25) | 4.1117 | 4.3441 | 4.4162 | 5.9409 | 6.3611 | 6.9889 |
| (0.062, −0.188, 0.5) | 4.1100 | 4.3438 | 4.4161 | 5.9480 | 6.3426 | 7.0467 |
| (0.062, −0.188, 0) | 4.1099 | 4.3437 | 4.4160 | 5.9330 | 6.3921 | 6.9234 |
| (0.062, −0.188, 0.25) | 4.1100 | 4.3437 | 4.4160 | 5.9417 | 6.3619 | 6.9902 |
| (0.062, −0.188, −0.25) | 4.1099 | 4.3438 | 4.4160 | 5.9389 | 6.3712 | 6.9674 |
| (0.188, −0.188, −0.25) | 4.1104 | 4.3731 | 4.4022 | 6.3340 | 6.6948 | 7.2541 |
| (0.188, −0.188, 0) | 4.1103 | 4.3730 | 4.4021 | 6.3313 | 6.7073 | 7.2203 |
| (0.188, −0.188, 0.25) | 4.1103 | 4.3730 | 4.4021 | 6.3340 | 6.6949 | 7.2541 |
| (0.188, −0.188, 0.5) | 4.1104 | 4.3730 | 4.4021 | 6.3369 | 6.6830 | 7.2925 |
| (0.25, −0.125, 0) | 4.0783 | 4.2979 | 4.3796 | 6.3803 | 6.7468 | 7.2544 |
| (0.25, −0.125, 0.5) | 4.0784 | 4.2978 | 4.3796 | 6.3855 | 6.7246 | 7.3210 |
| (0.25, −0.125, 0.25) | 4.0786 | 4.2978 | 4.3796 | 6.3824 | 6.7375 | 7.2797 |
| (0.25, −0.125, −0.25) | 4.0782 | 4.2978 | 4.3796 | 6.3833 | 6.7334 | 7.2920 |
| (0.125, −0.25, 0) | 4.0759 | 4.2975 | 4.3794 | 6.3807 | 6.7472 | 7.2552 |
| (0.125, −0.25, 0.5) | 4.0760 | 4.2975 | 4.3794 | 6.3858 | 6.7251 | 7.3215 |
| (0.125, −0.25, 0.25) | 4.0756 | 4.2975 | 4.3794 | 6.3836 | 6.7339 | 7.2926 |
| (0.125, −0.25, −0.25) | 4.0763 | 4.2975 | 4.3794 | 6.3828 | 6.7378 | 7.2804 |
| (0.25, −0.188, −0.25) | 4.0778 | 4.3214 | 4.3702 | 6.5981 | 6.9193 | 7.4417 |
| (0.188, −0.25, 0.25) | 4.0762 | 4.3213 | 4.3701 | 6.5981 | 6.9196 | 7.4417 |
| (0.25, −0.188, 0) | 4.0778 | 4.3214 | 4.3701 | 6.5968 | 6.9269 | 7.4172 |
| (0.25, −0.188, 0.25) | 4.0780 | 4.3213 | 4.3701 | 6.5978 | 6.9206 | 7.4373 |
| (0.25, −0.188, 0.5) | 4.0779 | 4.3213 | 4.3701 | 6.5992 | 6.9133 | 7.4637 |
| (0.188, −0.25, 0) | 4.0763 | 4.3212 | 4.3700 | 6.5968 | 6.9270 | 7.4174 |
| (0.188, −0.25, 0.5) | 4.0764 | 4.3212 | 4.3700 | 6.5993 | 6.9134 | 7.4639 |
| (0.188, −0.25, −0.25) | 4.0765 | 4.3212 | 4.3700 | 6.5980 | 6.9206 | 7.4377 |
| (0.188, 0, 0) | 4.0698 | 4.2820 | 4.3636 | 5.8288 | 6.3128 | 6.8455 |
| (0.188, 0, 0.25) | 4.0697 | 4.2819 | 4.3636 | 5.8352 | 6.2912 | 6.8880 |
| (0.188, 0, 0.5) | 4.0697 | 4.2819 | 4.3636 | 5.8477 | 6.2546 | 6.9830 |
| (0.188, 0, −0.25) | 4.0698 | 4.2819 | 4.3636 | 5.8406 | 6.2745 | 6.9254 |
| (0, 0.188, 0) | 4.0678 | 4.2815 | 4.3635 | 5.8300 | 6.3137 | 6.8471 |
| (0, 0.188, 0.25) | 4.0677 | 4.2815 | 4.3635 | 5.8363 | 6.2923 | 6.8889 |
| (0, 0.188, 0.5) | 4.0679 | 4.2816 | 4.3635 | 5.8487 | 6.2560 | 6.9839 |
| (0, 0.188, −0.25) | 4.0679 | 4.2815 | 4.3635 | 5.8417 | 6.2757 | 6.9271 |
| (0.062, 0.125, 0) | 4.0761 | 4.3114 | 4.3597 | 5.5943 | 6.1446 | 6.6811 |
| (0.062, 0.125, 0.25) | 4.0759 | 4.3114 | 4.3597 | 5.6043 | 6.1146 | 6.7324 |
| (0.062, 0.125, 0.5) | 4.0761 | 4.3114 | 4.3597 | 5.6245 | 6.0638 | 6.8541 |
| (0.062, 0.125, −0.25) | 4.0762 | 4.3113 | 4.3597 | 5.6131 | 6.0912 | 6.7792 |
| (0.125, 0.062, 0) | 4.0767 | 4.3115 | 4.3597 | 5.5936 | 6.1442 | 6.6804 |
| (0.125, 0.062, 0.25) | 4.0765 | 4.3116 | 4.3597 | 5.6037 | 6.1140 | 6.7321 |
| (0.125, 0.062, 0.5) | 4.0766 | 4.3115 | 4.3597 | 5.6239 | 6.0631 | 6.8538 |
| (0.125, 0.062, −0.25) | 4.0767 | 4.3115 | 4.3597 | 5.6125 | 6.0907 | 6.7784 |
| (0.25, −0.062, 0.25) | 4.0514 | 4.2440 | 4.3494 | 6.2174 | 6.6003 | 7.1567 |
| (0.25, −0.062, 0.5) | 4.0512 | 4.2440 | 4.3494 | 6.2226 | 6.5809 | 7.2139 |
| (0.25, −0.062, 0) | 4.0511 | 4.2442 | 4.3493 | 6.2145 | 6.6118 | 7.1289 |
| (0.25, −0.062, −0.25) | 4.0510 | 4.2442 | 4.3493 | 6.2196 | 6.5917 | 7.1804 |
| (0.062, −0.25, 0) | 4.0481 | 4.2437 | 4.3492 | 6.2154 | 6.6126 | 7.1304 |
| (0.062, −0.25, 0.5) | 4.0483 | 4.2436 | 4.3492 | 6.2234 | 6.5820 | 7.2147 |
| (0.062, −0.25, −0.25) | 4.0485 | 4.2435 | 4.3492 | 6.2182 | 6.6012 | 7.1579 |
| (0.062, −0.25, 0.25) | 4.0479 | 4.2438 | 4.3491 | 6.2204 | 6.5927 | 7.1817 |
| (0.25, −0.25, 0) | 4.0550 | 4.3106 | 4.3335 | 6.8526 | 7.1444 | 7.6077 |
| (0.25, −0.25, 0.25) | 4.0550 | 4.3106 | 4.3335 | 6.8529 | 7.1411 | 7.6213 |
| (0.25, −0.25, −0.25) | 4.0551 | 4.3107 | 4.3335 | 6.8530 | 7.1410 | 7.6216 |
| (0.25, −0.25, 0.5) | 4.0551 | 4.3106 | 4.3334 | 6.8532 | 7.1377 | 7.6360 |
| (0.312, −0.188, 0) | 4.0309 | 4.2390 | 4.3229 | 6.8930 | 7.1773 | 7.6321 |
| (0.312, −0.188, 0.25) | 4.0314 | 4.2388 | 4.3229 | 6.8932 | 7.1748 | 7.6421 |
| (0.312, −0.188, 0.5) | 4.0311 | 4.2388 | 4.3229 | 6.8935 | 7.1714 | 7.6576 |
| (0.312, −0.188, −0.25) | 4.0306 | 4.2390 | 4.3229 | 6.8933 | 7.1738 | 7.6469 |
| (0.188, −0.312, 0) | 4.0287 | 4.2388 | 4.3228 | 6.8930 | 7.1773 | 7.6322 |
| (0.188, −0.312, 0.25) | 4.0282 | 4.2389 | 4.3228 | 6.8932 | 7.1740 | 7.6467 |
| (0.188, −0.312, 0.5) | 4.0290 | 4.2387 | 4.3228 | 6.8935 | 7.1715 | 7.6576 |
| (0.188, −0.312, −0.25) | 4.0294 | 4.2386 | 4.3227 | 6.8933 | 7.1747 | 7.6425 |
| (0.312, −0.125, 0) | 4.0194 | 4.1994 | 4.3130 | 6.6860 | 7.0000 | 7.4764 |
| (0.312, −0.125, 0.25) | 4.0201 | 4.1991 | 4.3130 | 6.6867 | 6.9958 | 7.4897 |
| (0.312, −0.125, 0.5) | 4.0196 | 4.1991 | 4.3130 | 6.6879 | 6.9888 | 7.5152 |
| (0.312, −0.125, −0.25) | 4.0189 | 4.1994 | 4.3130 | 6.6872 | 6.9928 | 7.5006 |
| (0.125, −0.312, 0) | 4.0165 | 4.1990 | 4.3128 | 6.6864 | 7.0004 | 7.4771 |
| (0.125, −0.312, 0.25) | 4.0159 | 4.1991 | 4.3128 | 6.6875 | 6.9934 | 7.5009 |
| (0.125, −0.312, 0.5) | 4.0171 | 4.1988 | 4.3128 | 6.6883 | 6.9893 | 7.5156 |
| (0.125, −0.312, −0.25) | 4.0177 | 4.1987 | 4.3128 | 6.6871 | 6.9961 | 7.4905 |
| (0.312, −0.25, 0) | 4.0186 | 4.2494 | 4.2972 | 7.1398 | 7.3921 | 7.8167 |
| (0.312, −0.25, 0.5) | 4.0188 | 4.2493 | 4.2972 | 7.1395 | 7.3905 | 7.8307 |
| (0.25, −0.312, 0) | 4.0173 | 4.2494 | 4.2971 | 7.1397 | 7.3921 | 7.8165 |
| (0.25, −0.312, 0.5) | 4.0175 | 4.2494 | 4.2971 | 7.1394 | 7.3904 | 7.8306 |
| (0.25, −0.312, −0.25) | 4.0178 | 4.2493 | 4.2971 | 7.1396 | 7.3912 | 7.8230 |
| (0.312, −0.25, 0.25) | 4.0189 | 4.2493 | 4.2971 | 7.1396 | 7.3914 | 7.8229 |
| (0.312, −0.25, −0.25) | 4.0185 | 4.2494 | 4.2971 | 7.1396 | 7.3913 | 7.8243 |
| (0.25, −0.312, 0.25) | 4.0170 | 4.2494 | 4.2970 | 7.1395 | 7.3913 | 7.8239 |
| (0.25, 0, 0.5) | 3.9944 | 4.1606 | 4.2747 | 6.1233 | 6.4929 | 7.1478 |
| (0, 0.25, 0) | 3.9902 | 4.1601 | 4.2746 | 6.1141 | 6.5312 | 7.0529 |
| (0, 0.25, 0.5) | 3.9905 | 4.1601 | 4.2746 | 6.1245 | 6.4945 | 7.1489 |
| (0.25, 0, 0) | 3.9944 | 4.1608 | 4.2746 | 6.1128 | 6.5301 | 7.0508 |
| (0.062, 0.188, 0) | 3.9968 | 4.1913 | 4.2661 | 5.8134 | 6.2995 | 6.8325 |
| (0.062, 0.188, 0.25) | 3.9966 | 4.1913 | 4.2661 | 5.8189 | 6.2811 | 6.8675 |
| (0.062, 0.188, 0.5) | 3.9969 | 4.1913 | 4.2661 | 5.8327 | 6.2412 | 6.9686 |
| (0.062, 0.188, −0.25) | 3.9971 | 4.1913 | 4.2661 | 5.8266 | 6.2580 | 6.9192 |
| (0.188, 0.062, 0) | 3.9990 | 4.1917 | 4.2661 | 5.8121 | 6.2987 | 6.8308 |
| (0.188, 0.062, 0.25) | 3.9988 | 4.1917 | 4.2661 | 5.8177 | 6.2800 | 6.8665 |
| (0.188, 0.062, 0.5) | 3.9988 | 4.1917 | 4.2661 | 5.8317 | 6.2398 | 6.9678 |
| (0.188, 0.062, −0.25) | 3.9991 | 4.1916 | 4.2661 | 5.8254 | 6.2569 | 6.9176 |
| (0.312, −0.062, 0.25) | 3.9800 | 4.1293 | 4.2619 | 6.5296 | 6.8622 | 7.3725 |
| (0.312, −0.062, 0.5) | 3.9794 | 4.1293 | 4.2619 | 6.5321 | 6.8508 | 7.4092 |
| (0.312, −0.062, 0) | 3.9790 | 4.1298 | 4.2618 | 6.5286 | 6.8676 | 7.3575 |
| (0.062, −0.312, 0) | 3.9752 | 4.1292 | 4.2617 | 6.5293 | 6.8684 | 7.3589 |
| (0.062, −0.312, 0.5) | 3.9761 | 4.1289 | 4.2617 | 6.5329 | 6.8518 | 7.4101 |
| (0.062, −0.312, −0.25) | 3.9768 | 4.1286 | 4.2617 | 6.5304 | 6.8629 | 7.3737 |
| (0.312, −0.062, −0.25) | 3.9784 | 4.1298 | 4.2617 | 6.5310 | 6.8559 | 7.3922 |
| (0.062, −0.312, 0.25) | 3.9746 | 4.1294 | 4.2615 | 6.5316 | 6.8569 | 7.3932 |
| (0.125, 0.125, 0) | 3.9980 | 4.2128 | 4.2519 | 5.6978 | 6.2148 | 6.7499 |
| (0.125, 0.125, 0.5) | 3.9979 | 4.2129 | 4.2518 | 5.7221 | 6.1461 | 6.9025 |
| (0.25, −0.375, 0) | 3.9727 | 4.1630 | 4.2494 | 7.4509 | 7.6621 | 8.0314 |
| (0.25, −0.375, 0.5) | 3.9733 | 4.1629 | 4.2494 | 7.4500 | 7.6634 | 8.0358 |
| (0.375, −0.25, 0) | 3.9739 | 4.1628 | 4.2494 | 7.4511 | 7.6624 | 8.0327 |
| (0.375, −0.25, 0.5) | 3.9740 | 4.1627 | 4.2494 | 7.4503 | 7.6639 | 8.0366 |
| (0.375, −0.125, 0) | 3.9533 | 4.0915 | 4.2264 | 7.0148 | 7.2770 | 7.7045 |
| (0.375, −0.125, 0.5) | 3.9537 | 4.0909 | 4.2264 | 7.0149 | 7.2732 | 7.7224 |
| (0.125, −0.375, 0) | 3.9521 | 4.0912 | 4.2263 | 7.0148 | 7.2770 | 7.7044 |
| (0.125, −0.375, 0.5) | 3.9536 | 4.0907 | 4.2262 | 7.0150 | 7.2733 | 7.7222 |
| (0.375, −0.375, 0) | 3.9317 | 4.1301 | 4.1502 | 8.0157 | 8.1731 | 8.4489 |
| (0.375, −0.375, 0.5) | 3.9318 | 4.1302 | 4.1502 | 8.0151 | 8.1754 | 8.4469 |
| (0.25, 0.5, 0) | 3.8801 | 3.9810 | 4.1226 | 7.7012 | 7.9214 | 8.1288 |

BoltzTraP2 returned 4.4985 eV for the valence band's top and 5.3706 eV for the conduction band's bottom. Their difference is a gap of 0.872 eV, against 0.832 eV in the run that relaxed the cell, which had rVV10 and other settings. A semilocal gap is too narrow, and a hybrid functional widens it by mixing in exact exchange. In separate runs in our DFT code, the dielectric-dependent hybrid of r²SCAN made this state's gap 1.606 eV wider than r²SCAN did, so for transport the two sides were moved that much further apart. That matters only for carriers that heat excites across it, and leaves the masses as they are.

A series can swing between its points, so 28 further k-points beside the edges were calculated and kept out of the fit:

| k | V1 calculated | V1 fitted | C1 calculated | C1 fitted |
| --- | --- | --- | --- | --- |
| (0.004, −0.009, −0.022) | 4.4983 | 4.4983 | 5.3725 | 5.3725 |
| (−0.02, −0.007, 0.056) | 4.4956 | 4.4956 | 5.3779 | 5.3779 |
| (−0.012, 0.024, −0.141) | 4.4970 | 4.4970 | 5.3926 | 5.3925 |
| (−0.051, 0.044, 0.114) | 4.4916 | 4.4916 | 5.4629 | 5.4627 |
| (0.004, −0.009, 0.478) | 4.4983 | 4.4983 | 5.4204 | 5.4204 |
| (−0.02, −0.007, −0.444) | 4.4956 | 4.4956 | 5.4221 | 5.4221 |
| (−0.012, 0.024, 0.359) | 4.4970 | 4.4970 | 5.4215 | 5.4213 |
| (−0.051, 0.044, −0.387) | 4.4916 | 4.4916 | 5.4931 | 5.4929 |
| (0.004, 0.116, −0.022) | 4.4378 | 4.4377 | 5.5638 | 5.5641 |
| (−0.02, 0.119, 0.056) | 4.4517 | 4.4515 | 5.5945 | 5.5946 |
| (−0.012, 0.149, −0.141) | 4.4194 | 4.4193 | 5.6965 | 5.6960 |
| (−0.051, 0.169, 0.114) | 4.4267 | 4.4263 | 5.8340 | 5.8338 |
| (0.004, 0.116, 0.478) | 4.4378 | 4.4377 | 5.5951 | 5.5954 |
| (−0.02, 0.119, −0.444) | 4.4517 | 4.4514 | 5.6247 | 5.6246 |
| (−0.012, 0.149, 0.359) | 4.4194 | 4.4192 | 5.7082 | 5.7077 |
| (−0.051, 0.169, −0.387) | 4.4267 | 4.4264 | 5.8502 | 5.8499 |
| (0.129, −0.009, −0.022) | 4.4361 | 4.4360 | 5.6145 | 5.6144 |
| (0.105, −0.007, 0.056) | 4.4543 | 4.4541 | 5.5388 | 5.5390 |
| (0.113, 0.024, −0.141) | 4.4226 | 4.4225 | 5.5525 | 5.5530 |
| (0.074, 0.044, 0.114) | 4.4417 | 4.4416 | 5.4590 | 5.4590 |
| (0.129, −0.134, −0.022) | 4.4494 | 4.4497 | 5.9140 | 5.9141 |
| (0.105, −0.131, 0.056) | 4.4570 | 4.4567 | 5.8316 | 5.8315 |
| (0.113, −0.101, −0.141) | 4.4652 | 4.4652 | 5.7598 | 5.7599 |
| (0.074, −0.081, 0.114) | 4.4808 | 4.4811 | 5.5912 | 5.5914 |
| (0.129, −0.134, 0.478) | 4.4495 | 4.4497 | 5.9294 | 5.9295 |
| (0.105, −0.131, −0.444) | 4.4569 | 4.4567 | 5.8487 | 5.8487 |
| (0.113, −0.101, 0.359) | 4.4652 | 4.4652 | 5.7733 | 5.7732 |
| (0.074, −0.081, −0.387) | 4.4808 | 4.4811 | 5.6144 | 5.6145 |

Over all the bands, weighted by how near each level is to its edge, the root mean square miss is 0.3 meV. The series doesn't overshoot the calculated edges.

### Valleys and band edges

A valley is a minimum of a band's distance from the gap. Minima with a barrier of under 15 meV between them count as one valley, which is placed at a point of symmetry if it holds one, and its depth is that of its lowest point. These lie within 0.3 eV of their edge. Copies are those that symmetry makes, less any that are joined in that way, and more copies or bands hold more carriers at the same energy.

| Carriers | k | Depth (eV) | Copies | Bands |
| --- | --- | --- | --- | --- |
| holes | (0, 0, 0) | 0.000 | 1 | 1 |
| holes | (0, 0, 0.5) | 0.042 | 1 | 1 |
| electrons | (0, 0, 0) | 0.000 | 1 | 1 |

The highest valence band is 0.66 eV wide among the calculated points, and the lowest conduction band 3.03 eV.

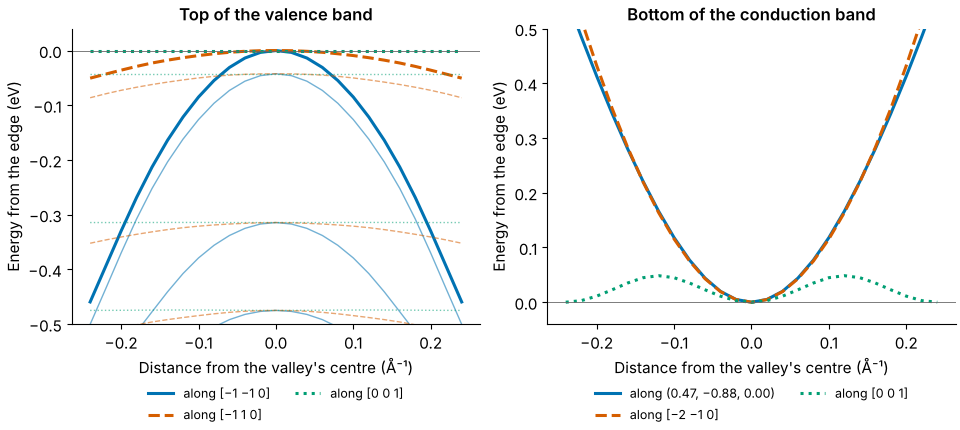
The interpolated bands of BaMgZnCd2O5 (F3) near each edge, in r²SCAN, along the three principal axes of that side's conductivity. Thick lines are the band at the edge, and thin ones any of the next three that come into view. The two panels have their own scales.

The band at the holes' edge, in eV from that edge, through k = (0, 0, 0):

| Distance (Å⁻¹) | Along [−1 −1 0] | Along [−1 1 0] | Along [0 0 1] |
| --- | --- | --- | --- |
| −0.24 | −0.4595 | −0.0505 | 0.0000 |
| −0.22 | −0.3947 | −0.0431 | 0.0000 |
| −0.20 | −0.3299 | −0.0359 | 0.0000 |
| −0.18 | −0.2685 | −0.0290 | 0.0000 |
| −0.16 | −0.2129 | −0.0228 | 0.0000 |
| −0.14 | −0.1640 | −0.0176 | 0.0000 |
| −0.12 | −0.1215 | −0.0131 | 0.0000 |
| −0.10 | −0.0850 | −0.0092 | 0.0000 |
| −0.08 | −0.0548 | −0.0059 | 0.0000 |
| −0.06 | −0.0309 | −0.0032 | 0.0000 |
| −0.04 | −0.0137 | −0.0014 | 0.0000 |
| −0.02 | −0.0034 | −0.0003 | 0.0000 |
| 0.00 | 0.0000 | 0.0000 | 0.0000 |
| 0.02 | −0.0034 | −0.0003 | 0.0000 |
| 0.04 | −0.0137 | −0.0014 | 0.0000 |
| 0.06 | −0.0309 | −0.0032 | 0.0000 |
| 0.08 | −0.0548 | −0.0059 | 0.0000 |
| 0.10 | −0.0850 | −0.0092 | 0.0000 |
| 0.12 | −0.1215 | −0.0131 | 0.0000 |
| 0.14 | −0.1640 | −0.0176 | 0.0000 |
| 0.16 | −0.2129 | −0.0228 | 0.0000 |
| 0.18 | −0.2685 | −0.0290 | 0.0000 |
| 0.20 | −0.3299 | −0.0359 | 0.0000 |
| 0.22 | −0.3947 | −0.0431 | 0.0000 |
| 0.24 | −0.4595 | −0.0505 | 0.0000 |

Its rise is its mean move away from the gap at ±0.04 Å⁻¹, and a parabola has m/mₑ = 3.81 eV Å² × k² over that rise. These masses are the fitted series' at this one point, and the next section's average over all the warm carriers.

| Along | Rise (meV) | Mass (mₑ) |
| --- | --- | --- |
| [−1 −1 0] | 13.70 | 0.44 |
| [−1 1 0] | 1.40 | 4.4 |
| [0 0 1] | 0.00 | flat |

The band at the electrons' edge, in eV from that edge, through k = (0, 0, 0):

| Distance (Å⁻¹) | Along (0.47, −0.88, 0.00) | Along [−2 −1 0] | Along [0 0 1] |
| --- | --- | --- | --- |
| −0.24 | 0.5613 | 0.6062 | 0.0000 |
| −0.22 | 0.4856 | 0.5170 | 0.0029 |
| −0.20 | 0.4133 | 0.4325 | 0.0111 |
| −0.18 | 0.3448 | 0.3540 | 0.0227 |
| −0.16 | 0.2804 | 0.2829 | 0.0351 |
| −0.14 | 0.2207 | 0.2196 | 0.0448 |
| −0.12 | 0.1663 | 0.1638 | 0.0485 |
| −0.10 | 0.1181 | 0.1156 | 0.0448 |
| −0.08 | 0.0770 | 0.0752 | 0.0351 |
| −0.06 | 0.0440 | 0.0429 | 0.0227 |
| −0.04 | 0.0198 | 0.0193 | 0.0110 |
| −0.02 | 0.0050 | 0.0049 | 0.0029 |
| 0.00 | 0.0000 | 0.0000 | 0.0000 |
| 0.02 | 0.0050 | 0.0049 | 0.0029 |
| 0.04 | 0.0198 | 0.0193 | 0.0110 |
| 0.06 | 0.0440 | 0.0429 | 0.0227 |
| 0.08 | 0.0770 | 0.0752 | 0.0351 |
| 0.10 | 0.1181 | 0.1156 | 0.0448 |
| 0.12 | 0.1663 | 0.1638 | 0.0485 |
| 0.14 | 0.2207 | 0.2196 | 0.0448 |
| 0.16 | 0.2804 | 0.2829 | 0.0351 |
| 0.18 | 0.3448 | 0.3540 | 0.0227 |
| 0.20 | 0.4133 | 0.4325 | 0.0111 |
| 0.22 | 0.4856 | 0.5170 | 0.0029 |
| 0.24 | 0.5613 | 0.6062 | 0.0000 |

Its rises and masses are found in the same way.

| Along | Rise (meV) | Mass (mₑ) |
| --- | --- | --- |
| (0.47, −0.88, 0.00) | 19.80 | 0.31 |
| [−2 −1 0] | 19.30 | 0.32 |
| [0 0 1] | 11.00 | 0.55 |

### Effective masses

The mass that counts for conduction averages over every valley and band that the carriers occupy. With one time τ between collisions, σ = ne²τ/m, so the calculated σ/τ and n give the tensor 1/m without any knowledge of τ.

For holes at 300 K, BoltzTraP2 returned these densities and conductivities, with σ/τ in 10¹⁶ S/(m s):

| Fermi level into the band (eV) | Holes per cm³ | xx | xy | xz | yy | yz | zz |
| --- | --- | --- | --- | --- | --- | --- | --- |
| −0.230 | 1.01×10¹⁶ | 0.0380 | 0.0248 | 0.0000 | 0.0248 | 0.0000 | 0.0000 |
| −0.210 | 2.19×10¹⁶ | 0.0825 | 0.0538 | 0.0000 | 0.0537 | 0.0000 | 0.0000 |
| −0.190 | 4.75×10¹⁶ | 0.1787 | 0.1165 | 0.0000 | 0.1165 | 0.0000 | 0.0000 |
| −0.170 | 1.03×10¹⁷ | 0.3873 | 0.2525 | 0.0000 | 0.2524 | 0.0000 | 0.0000 |
| −0.150 | 2.23×10¹⁷ | 0.8390 | 0.5469 | −0.0001 | 0.5467 | 0.0000 | 0.0000 |
| −0.130 | 4.82×10¹⁷ | 1.8158 | 1.1838 | −0.0001 | 1.1832 | 0.0000 | 0.0000 |
| −0.110 | 1.04×10¹⁸ | 3.9230 | 2.5576 | −0.0003 | 2.5563 | −0.0001 | 0.0000 |
| −0.090 | 2.24×10¹⁸ | 8.4438 | 5.5052 | −0.0006 | 5.5020 | −0.0001 | 0.0000 |
| −0.070 | 4.80×10¹⁸ | 18.0313 | 11.7568 | −0.0014 | 11.7488 | −0.0003 | 0.0000 |
| −0.050 | 1.01×10¹⁹ | 37.8930 | 24.7108 | −0.0029 | 24.6885 | −0.0006 | 0.0001 |
| −0.030 | 2.06×10¹⁹ | 77.2555 | 50.3947 | −0.0059 | 50.3269 | −0.0013 | 0.0002 |
| −0.010 | 4.01×10¹⁹ | 149.6930 | 97.6980 | −0.0114 | 97.4879 | −0.0026 | 0.0003 |
| +0.010 | 7.27×10¹⁹ | 270.0120 | 176.3700 | −0.0205 | 175.7650 | −0.0047 | 0.0007 |

Between those rows, the 1.0×10¹⁷ holes per cm³ of a net doping of 10¹⁷ have this σ/τ, in the same unit:

```
    0.3764     0.2454     0.0000
    0.2454     0.2452     0.0000
    0.0000     0.0000     0.0000
```

Dividing by ne²/mₑ = 0.2818, also in that unit, gives 1/m in 1/mₑ:

```
    1.336     0.871     0.000
    0.871     0.870     0.000
    0.000     0.000     0.000
```

Its principal masses are 0.50 along [1 1 0], 5.0 along [−1 1 0] and over 30 along [0 0 1]. The conductivity mass of grains side by side is their harmonic mean, 1.36 mₑ. The Fermi level lies 0.171 eV from the edge, inside the gap, where one parabolic band of free electrons would hold 3.40×10¹⁶ per cm³. The density-of-states mass is therefore (1.00×10¹⁷/3.40×10¹⁶)^(2/3) = 2.05 mₑ.

With four different tenths of the k-points left out of the fit, though never the two at the edges, the conductivity mass is 1.361, 1.361, 1.362 and 1.360. Its largest change, 0.0020 mₑ, is taken as the error from the sampling.

For electrons at 300 K, BoltzTraP2 returned these densities and conductivities, with σ/τ in 10¹⁶ S/(m s):

| Fermi level into the band (eV) | Electrons per cm³ | xx | xy | xz | yy | yz | zz |
| --- | --- | --- | --- | --- | --- | --- | --- |
| −0.158 | 1.47×10¹⁶ | 0.1238 | −0.0011 | 0.0000 | 0.1253 | 0.0001 | 0.0333 |
| −0.138 | 3.18×10¹⁶ | 0.2682 | −0.0024 | 0.0001 | 0.2714 | 0.0002 | 0.0721 |
| −0.118 | 6.89×10¹⁶ | 0.5802 | −0.0051 | 0.0002 | 0.5872 | 0.0004 | 0.1559 |
| −0.098 | 1.49×10¹⁷ | 1.2526 | −0.0110 | 0.0005 | 1.2676 | 0.0008 | 0.3358 |
| −0.078 | 3.20×10¹⁷ | 2.6916 | −0.0236 | 0.0010 | 2.7237 | 0.0017 | 0.7178 |
| −0.058 | 6.80×10¹⁷ | 5.7282 | −0.0502 | 0.0022 | 5.7965 | 0.0036 | 1.5111 |
| −0.038 | 1.42×10¹⁸ | 11.9588 | −0.1042 | 0.0047 | 12.1008 | 0.0075 | 3.0848 |
| −0.018 | 2.87×10¹⁸ | 24.1005 | −0.2077 | 0.0096 | 24.3848 | 0.0154 | 5.9499 |
| +0.002 | 5.49×10¹⁸ | 45.8813 | −0.3877 | 0.0181 | 46.4165 | 0.0293 | 10.4624 |
| +0.022 | 9.73×10¹⁸ | 80.8477 | −0.6604 | 0.0290 | 81.7761 | 0.0500 | 16.2138 |
| +0.042 | 1.58×10¹⁹ | 130.5060 | −1.0061 | 0.0377 | 131.9670 | 0.0747 | 21.8153 |
| +0.062 | 2.37×10¹⁹ | 193.3750 | −1.3484 | 0.0395 | 195.4390 | 0.0977 | 25.7925 |
| +0.082 | 3.29×10¹⁹ | 265.8080 | −1.5579 | 0.0346 | 268.4270 | 0.1136 | 27.6512 |
| +0.102 | 4.30×10¹⁹ | 343.8330 | −1.4885 | 0.0275 | 346.8560 | 0.1234 | 27.8351 |
| +0.122 | 5.38×10¹⁹ | 424.4850 | −1.0093 | 0.0200 | 427.7140 | 0.1325 | 27.0319 |
| +0.142 | 6.49×10¹⁹ | 506.0450 | −0.0132 | 0.0105 | 509.2340 | 0.1448 | 25.7559 |

Between those rows, the 1.0×10¹⁷ electrons per cm³ of a net doping of 10¹⁷ have this σ/τ, in the same unit:

```
    0.8426    -0.0074     0.0003
   -0.0074     0.8526     0.0005
    0.0003     0.0005     0.2262
```

Dividing by ne²/mₑ = 0.2818, also in that unit, gives 1/m in 1/mₑ:

```
    2.990    -0.026     0.001
   -0.026     3.026     0.002
    0.001     0.002     0.803
```

Its principal masses are 0.33 along (−0.47, 0.88, 0.00), 0.34 along [2 1 0] and 1.2 along [0 0 1]. The conductivity mass of grains side by side is their harmonic mean, 0.440 mₑ. The Fermi level lies 0.108 eV from the edge, inside the gap, where one parabolic band of free electrons would hold 3.77×10¹⁷ per cm³. The density-of-states mass is therefore (1.00×10¹⁷/3.77×10¹⁷)^(2/3) = 0.413 mₑ.

With four different tenths of the k-points left out of the fit, though never the two at the edges, the conductivity mass is 0.4400, 0.4402, 0.4426 and 0.4401. Its largest change, 0.0027 mₑ, is taken as the error from the sampling. BoltzTraP2's four fits and sums, for both carriers, took 19 s on 4 CPUs (Intel Xeon @ 2.80GHz).

Hotter carriers reach further from the edge, where a band is no longer a parabola and other valleys begin:

| Carriers | T (K) | Lightest | Middle | Heaviest | Conductivity mass | Density-of-states mass |
| --- | --- | --- | --- | --- | --- | --- |
| holes | 300 | 0.499 | 4.96 | over 30 | 1.36 | 2.05 |
| holes | 600 | 0.513 | 5.28 | over 30 | 1.40 | 1.91 |
| holes | 900 | 0.533 | 5.67 | over 30 | 1.46 | 1.83 |
| electrons | 300 | 0.329 | 0.336 | 1.25 | 0.440 | 0.413 |
| electrons | 600 | 0.347 | 0.350 | 2.51 | 0.489 | 0.409 |
| electrons | 900 | 0.360 | 0.363 | 4.03 | 0.519 | 0.394 |

### The undoped crystal

A band holds carriers as N = 2(m kT/2πħ²)^(3/2) levels at its edge would, with m the density-of-states mass above. Heat then excites nᵢ = √(N_c N_v) exp(−E_g/2kT) of each kind. The gap is 0.872 + 1.606 = 2.478 eV, with the correction from the dielectric-dependent hybrid of r²SCAN, and is kept at its value for atoms at rest. Hybrids differ in how much exact exchange they mix in, and so in the gap. In the calculation of this polymorph's optics, HSE06 widens it by 1.698 − 0.832 = 0.866 eV. That would multiply nᵢ at 300 K by exp((1.606 − 0.866) eV/2kT), which is about 1.6×10⁶, and shows how uncertain nᵢ is.

| T (K) | N_c (per cm³) | N_v (per cm³) | E_g/2kT | nᵢ (per cm³) | Fermi level above the valence top (eV) |
| --- | --- | --- | --- | --- | --- |
| 300 | 6.66×10¹⁸ | 7.39×10¹⁹ | 47.93 | 0.0340 | 1.270 |
| 600 | 1.86×10¹⁹ | 1.87×10²⁰ | 23.96 | 2.30×10⁹ | 1.299 |
| 900 | 3.22×10¹⁹ | 3.23×10²⁰ | 15.98 | 1.17×10¹³ | 1.328 |

### The Hall effect

With one kind of carrier alone, a Hall measurement gives n/r in place of the carriers' density n. With one time between collisions, the factor r is 1 for a single parabolic band, and departs from it where bands are warped or where light and heavy carriers conduct together. The sums were taken on a mesh of 99×99×21. For each carrier, S is the sum of v²(−∂f/∂E) along an axis, in 1/mₑ, and A is that of the slopes times the band's curvature in the plane of two axes, in 1/mₑ². For a field along axis 3, r₃ = A₁₂/(S₁S₂), and likewise for the others. None is given where the carriers would have to move along an axis with a mass over 3, since they would hop. A time that changes with energy would raise r. The fit and these sums took 7 s on 16 CPUs (AMD EPYC).

For electrons, axes 1, 2 and 3 lie along (0.46, −0.89, 0.00), [−2 −1 0] and [0 0 1].

| T (K) | Per cm³ | S₁ | S₂ | S₃ | A₂₃ | A₁₃ | A₁₂ | r₁ | r₂ | r₃ |
| --- | --- | --- | --- | --- | --- | --- | --- | --- | --- | --- |
| 300 | 10¹⁷ | 3.039 | 2.975 | 0.8027 | 2.485 | 2.543 | 9.056 | 1.04 | 1.04 | 1.00 |
| 300 | 10¹⁹ | 2.993 | 2.934 | 0.5861 | 1.813 | 1.854 | 8.795 | 1.05 | 1.06 | 1.00 |
| 300 | 10²⁰ | 2.654 | 2.692 | 0.07561 | 0.2541 | 0.2442 | 7.153 | 1.25 | 1.22 | 1.00 |
| 600 | 10¹⁷ | 2.885 | 2.856 | 0.3980 | 1.239 | 1.262 | 8.266 | 1.09 | 1.10 | 1.00 |
| 600 | 10¹⁹ | 2.856 | 2.834 | 0.3282 | 1.025 | 1.042 | 8.118 | 1.10 | 1.11 | 1.00 |
| 600 | 10²⁰ | 2.596 | 2.667 | 0.07464 | 0.2497 | 0.2408 | 6.940 | 1.25 | 1.24 | 1.00 |
| 900 | 10¹⁷ | 2.758 | 2.772 | 0.2484 | 0.7797 | 0.7886 | 7.688 | 1.13 | 1.15 | 1.01 |
| 900 | 10¹⁹ | 2.735 | 2.756 | 0.2164 | 0.6815 | 0.6873 | 7.579 | 1.14 | 1.16 | 1.01 |
| 900 | 10²⁰ | 2.522 | 2.626 | 0.07325 | 0.2398 | 0.2317 | 6.659 | 1.25 | 1.25 | 1.01 |

### Limits

A mass's error bar is its largest change when a tenth of the k-points is left out of the fit. That covers the sampling alone, and not the functional or the model. Along [−1 1 0] and [0 0 1] the holes' mass is over 3, so their motion that way would be by hopping, and band transport's values along it aren't to be believed. Spin–orbit coupling is left out of S1, though heavy elements make up much of a band edge in the run that relaxed the cell, so that side's mass is uncertain. No Boltzmann mobility is given. It would need the static permittivity and the elastic constants of this cell from DFT. Whether the crystal can be doped is a question for its defects.
